# Simulated properties of CsAl3HgH12, polymorph S21

The nominal charges in CsAl3HgH12 are Cs +1, Al +3, Hg +2 and H -1. A structure search gave the polymorphs and their orderings their names. “The learned potential” is the interatomic potential of that search. Our DFT code, like VASP, is a plane-wave DFT code. These logs supplement a report on the compound, whose other calculations supply the inputs that aren't derived here.

S21, an ordered state, as relaxed in r²SCAN+rVV10 with no U, in fractional coordinates:
P1; a 5.797, b 7.910, c 9.989, α 80.5, β 73.2, γ 90.0
Cs 0.423 0.005 0.752
Cs 0.058 0.353 0.482
Al 0.197 0.751 0.205
Al 0.800 0.088 0.998
Al 0.751 0.665 0.098
Al 0.687 0.247 0.225
Al 0.305 0.575 0.989
Al 0.243 0.165 0.113
Hg 0.032 0.892 0.534
Hg 0.573 0.779 0.451
H 0.212 0.538 0.175
H 0.458 0.428 0.684
H 0.110 0.697 0.379
H 0.888 0.146 0.823
H 0.499 0.746 0.200
H 0.901 0.746 0.200
H 0.688 0.470 0.222
H 0.496 0.088 0.009
H 0.094 0.089 0.009
H 0.807 0.868 0.985
H 0.288 0.791 0.022
H 0.489 0.382 0.621
H 0.706 0.037 0.187
H 0.859 0.550 0.753
H 0.389 0.240 0.219
H 0.392 0.627 0.815
H 0.598 0.204 0.402
H 0.991 0.240 0.219
H 0.188 0.966 0.222
H 0.001 0.585 0.998
H 0.599 0.586 0.998
H 0.303 0.356 0.993
H 0.779 0.294 0.039
H 0.988 0.551 0.753
Cs has 8 or 10 H at 2.73–3.30 Å (uncounted ones from 3.38); Al has 6 H at 1.64–1.79 Å; Hg has 0 or 1 H at 2.32 Å; H–H contacts of 0.75 Å.
By those neighbours, the Cs polyhedra share corners and edges with one another and form chains; the Al polyhedra share corners and edges with one another and form sheets; no two Hg share an anion. All the bonds between cations and anions together form isolated groups and a three-dimensional network.

A calculation below may use another cell or other axes, or relax the structure again.

## Charges and bonding of CsAl3HgH12 in polymorph S21

It is one ordered structure, in space group Cm.

Bader's analysis divides space at the surfaces across which the electron density has no gradient, so that each nucleus has a basin. The basins were found in the density of all electrons, rebuilt from the projector-augmented waves, with the weights of Yu and Trinkle in critic2. The smooth valence density was then added up in them, since a grid can't resolve the cusps at the nuclei.

The cell has 34 atoms, and these vectors in Å, which fix the axes x, y and z and all fractional coordinates: a₁ = (5.7974, -0.0021, 0.0072); a₂ = (0.0009, 7.9026, 0.3381); a₃ = (2.8929, 1.2389, 9.4840). The density is that of r²SCAN+rVV10 in VASP at 600 eV, on a 3×2×2 mesh of k-points, and is tabulated on a grid of 100×144×180 points.

```
       N       E                     dE             d eps       ncg     rms          rms(c)
DAV:   1    -0.275628882422E+03   -0.27563E+03   -0.34460E+00  1528   0.101E+01    0.400E+00
DAV:   2    -0.275614043338E+03    0.14839E-01   -0.25976E-01  2128   0.301E+00    0.323E+00
DAV:   3    -0.275606780853E+03    0.72625E-02   -0.97457E-02  2048   0.209E+00    0.616E-01
DAV:   4    -0.275605412914E+03    0.13679E-02   -0.25805E-02  1952   0.116E+00    0.622E-01
DAV:   5    -0.275605649276E+03   -0.23636E-03   -0.18536E-03  2040   0.213E-01    0.239E-01
DAV:   6    -0.275605698259E+03   -0.48983E-04   -0.46513E-04  2120   0.165E-01    0.171E-01
DAV:   7    -0.275605795635E+03   -0.97376E-04   -0.92424E-05  1760   0.563E-02    0.304E-02
DAV:   8    -0.275605776736E+03    0.18899E-04   -0.25268E-05  1456   0.288E-02    0.179E-02
DAV:   9    -0.275605772964E+03    0.37716E-05   -0.57344E-06   944   0.126E-02
   1 F= -.27560577E+03 E0= -.27560577E+03  d E =-.332857E-11
```

This is critic2's table, with the atoms in order of atomic number. Volumes are in bohr³, each of 0.14818 Å³. The last column has the valence electrons in each basin, and the columns cp, ncp and mult, which label the sites, aren't used. Nor are Pop and Lap, the sums of the whole density and its Laplacian, which the cusps spoil.

```
* Integrated atomic properties
# Integrable properties 1 to 4
# Id   cp   ncp   Name  Z   mult     Volume            Pop             Lap          electrons
  1    1    1      H    1   --   6.42801880E+01  1.79033267E+00 -1.97890412E-01  1.78028256E+00
  2    2    2      H    1   --   5.96721840E+01  9.41072692E-01 -7.39426362E-02  9.40949424E-01
  3    3    3      H    1   --   6.65967710E+01  1.69420519E+00 -1.98904382E-01  1.68692337E+00
  4    4    4      H    1   --   1.08838335E+02  1.74549773E+00  2.67945940E-02  1.73841008E+00
  5    5    5      H    1   --   6.17712324E+01  1.78442802E+00 -7.22140080E-01  1.77421003E+00
  6    6    6      H    1   --   6.16273264E+01  1.78164086E+00  2.08684003E+00  1.77142040E+00
  7    7    7      H    1   --   7.91863748E+01  1.79209282E+00 -9.69730486E-02  1.78328257E+00
  8    8    8      H    1   --   6.48104993E+01  1.79558054E+00 -5.66812041E-01  1.78539273E+00
  9    9    9      H    1   --   6.44846675E+01  1.79242776E+00 -4.94744070E-01  1.78222404E+00
  10   10   10     H    1   --   8.20044472E+01  1.79007242E+00  2.37851955E-01  1.78136006E+00
  11   11   11     H    1   --   6.28073826E+01  1.79160200E+00 -1.39215635E-02  1.78152549E+00
  12   12   12     H    1   --   6.29715408E+01  1.08632274E+00 -1.96658613E-01  1.08636740E+00
  13   13   13     H    1   --   6.54041823E+01  1.78168201E+00  7.77400443E-02  1.77188491E+00
  14   14   14     H    1   --   6.28917297E+01  1.00541205E+00 -3.25336839E-02  1.00539608E+00
  15   15   15     H    1   --   6.69210098E+01  1.79192099E+00 -9.56734703E-01  1.78182744E+00
  16   16   16     H    1   --   9.67699783E+01  1.72800100E+00 -2.11041335E-01  1.72033267E+00
  17   17   17     H    1   --   9.95830764E+01  1.74341268E+00 -8.87422048E-02  1.73662263E+00
  18   18   18     H    1   --   6.71918331E+01  1.79486554E+00 -5.36291290E-01  1.78479472E+00
  19   19   19     H    1   --   6.89561774E+01  1.78818808E+00  3.69644928E-02  1.77830724E+00
  20   20   20     H    1   --   7.08504098E+01  1.78586927E+00  3.38455418E-02  1.77541636E+00
  21   21   21     H    1   --   7.04028442E+01  1.78250428E+00 -2.33490093E-01  1.77203787E+00
  22   22   22     H    1   --   8.09286946E+01  1.79424346E+00 -8.44179991E-03  1.78418623E+00
  23   23   23     H    1   --   7.03359841E+01  1.79122955E+00 -2.31150382E-01  1.78040844E+00
  24   24   24     H    1   --   6.23828403E+01  1.00529137E+00 -1.51189145E-03  1.00527009E+00
  25   25   25     Al   13  --   3.21084995E+01  1.07772351E+01  5.75075782E-01  7.06530113E-01
  26   26   26     Al   13  --   3.31262167E+01  1.06788087E+01  4.40188312E-01  7.05765444E-01
  27   27   27     Al   13  --   3.31038543E+01  1.06685453E+01  4.76194123E-02  7.06998266E-01
  28   28   28     Al   13  --   3.31287916E+01  1.05957759E+01  7.58918083E-01  7.04205249E-01
  29   29   29     Al   13  --   3.30854681E+01  1.06308764E+01  2.42174047E-01  7.04862663E-01
  30   30   30     Al   13  --   3.22542799E+01  1.05573050E+01  1.28295439E-03  6.98350993E-01
  31   31   31     Cs   55  --   2.47828805E+02  5.23750069E+01  8.31459999E-01  8.18046602E+00
  32   32   32     Cs   55  --   2.57325260E+02  5.41374287E+01  1.02394633E+00  8.15917005E+00
  33   33   33     Hg   80  --   2.50481096E+02  7.56060654E+01  3.01301760E-01  2.00637558E+01
  34   34   34     Hg   80  --   2.40540606E+02  7.72963112E+01 -1.86007911E+00  1.99810624E+01
------------------------------------------------------------------------------------------------
  Sum                            2.91465259E+03  3.62901254E+02 -1.70050640E-11  9.99999998E+01
```

critic2 took 10.4 s, reading the grids included, with 16 threads (AMD EPYC).

The basins hold 100.000 of the cell's 100 valence electrons, and fill 431.91 of its 431.91 Å³. An atom's charge is the valence count that the calculation gives it, less the electrons N in its basin. Its radius is that of a sphere of the basin's volume.

| Site | Atoms | Fractional position | Valence | N | Charge (e) | Volume (Å³) | Radius (Å) |
| --- | --- | --- | --- | --- | --- | --- | --- |
| Cs1 | 1 | 0.175 0.995 0.248 | 9 | 8.181 | +0.819 | 36.72 | 2.06 |
| Cs2 | 1 | 0.540 0.647 0.518 | 9 | 8.159 | +0.841 | 38.13 | 2.09 |
| Al1 | 1 | 0.402 0.249 0.795 | 3 | 0.707 | +2.293 | 4.76 | 1.04 |
| Al2 | 1 | 0.799 0.912 0.002 | 3 | 0.706 | +2.294 | 4.91 | 1.05 |
| Al3 | 1 | 0.849 0.335 0.902 | 3 | 0.707 | +2.293 | 4.91 | 1.05 |
| Al4 | 1 | 0.912 0.753 0.775 | 3 | 0.704 | +2.296 | 4.91 | 1.05 |
| Al5 | 1 | 0.294 0.425 0.011 | 3 | 0.705 | +2.295 | 4.90 | 1.05 |
| Al6 | 1 | 0.356 0.835 0.887 | 3 | 0.698 | +2.302 | 4.78 | 1.04 |
| Hg1 | 1 | 0.566 0.108 0.466 | 20 | 20.064 | -0.064 | 37.12 | 2.07 |
| Hg2 | 1 | 0.024 0.221 0.549 | 20 | 19.981 | +0.019 | 35.64 | 2.04 |
| H1 | 1 | 0.387 0.462 0.825 | 1 | 1.780 | -0.780 | 9.53 | 1.32 |
| H2 | 1 | 0.142 0.572 0.316 | 1 | 0.941 | +0.059 | 8.84 | 1.28 |
| H3 | 1 | 0.489 0.303 0.621 | 1 | 1.687 | -0.687 | 9.87 | 1.33 |
| H4 | 1 | 0.710 0.854 0.177 | 1 | 1.738 | -0.738 | 16.13 | 1.57 |
| H5 | 1 | 0.698 0.254 0.800 | 1 | 1.774 | -0.774 | 9.15 | 1.30 |
| H6 | 1 | 0.101 0.254 0.800 | 1 | 1.771 | -0.771 | 9.13 | 1.30 |
| H7 | 1 | 0.910 0.530 0.778 | 1 | 1.783 | -0.783 | 11.73 | 1.41 |
| H8 | 1 | 0.505 0.912 0.991 | 1 | 1.785 | -0.785 | 9.60 | 1.32 |
| H9 | 1 | 0.103 0.911 0.991 | 1 | 1.782 | -0.782 | 9.56 | 1.32 |
| H10 | 1 | 0.792 0.132 0.015 | 1 | 1.781 | -0.781 | 12.15 | 1.43 |
| H11 | 1 | 0.310 0.209 0.978 | 1 | 1.782 | -0.782 | 9.31 | 1.30 |
| H12 | 1 | 0.110 0.618 0.379 | 1 | 1.086 | -0.086 | 9.33 | 1.31 |
| H13 | 1 | 0.893 0.963 0.813 | 1 | 1.772 | -0.772 | 9.69 | 1.32 |
| H14 | 1 | 0.612 0.450 0.247 | 1 | 1.005 | -0.005 | 9.32 | 1.31 |
| H15 | 1 | 0.608 0.760 0.781 | 1 | 1.782 | -0.782 | 9.92 | 1.33 |
| H16 | 1 | 0.207 0.373 0.185 | 1 | 1.720 | -0.720 | 14.34 | 1.51 |
| H17 | 1 | 0.001 0.796 0.598 | 1 | 1.737 | -0.737 | 14.76 | 1.52 |
| H18 | 1 | 0.210 0.760 0.781 | 1 | 1.785 | -0.785 | 9.96 | 1.33 |
| H19 | 1 | 0.410 0.034 0.778 | 1 | 1.778 | -0.778 | 10.22 | 1.35 |
| H20 | 1 | 0.000 0.415 0.002 | 1 | 1.775 | -0.775 | 10.50 | 1.36 |
| H21 | 1 | 0.598 0.414 0.002 | 1 | 1.772 | -0.772 | 10.43 | 1.36 |
| H22 | 1 | 0.296 0.644 0.007 | 1 | 1.784 | -0.784 | 11.99 | 1.42 |
| H23 | 1 | 0.819 0.706 0.961 | 1 | 1.780 | -0.780 | 10.42 | 1.36 |
| H24 | 1 | 0.741 0.449 0.247 | 1 | 1.005 | -0.005 | 9.24 | 1.30 |

For an error bar the charges were found again in r²SCAN with lighter settings: 500 eV, a 2×2×2 mesh, a grid of 80×120×144 points and no rVV10.

```
* Integrated atomic properties
# Integrable properties 1 to 4
# Id   cp   ncp   Name  Z   mult     Volume            Pop             Lap          electrons
  1    1    1      H    1   --   6.43378249E+01  1.79295314E+00 -3.91044208E-01  1.78300675E+00
  2    2    2      H    1   --   5.95764015E+01  9.44335506E-01 -9.89792154E-02  9.43974980E-01
  3    3    3      H    1   --   6.66022416E+01  1.69533329E+00  7.42921668E-01  1.68801305E+00
  4    4    4      H    1   --   1.08710122E+02  1.74642096E+00  9.69050005E-02  1.73955588E+00
  5    5    5      H    1   --   6.15427635E+01  1.78177616E+00  2.22488012E-01  1.77166116E+00
  6    6    6      H    1   --   6.13883450E+01  1.77882376E+00  3.52810388E+00  1.76871996E+00
  7    7    7      H    1   --   7.95184488E+01  1.79478032E+00 -4.30755225E-02  1.78611732E+00
  8    8    8      H    1   --   6.45918120E+01  1.79457415E+00  7.97516159E-01  1.78457664E+00
  9    9    9      H    1   --   6.42540999E+01  1.79126861E+00 -6.13254753E-01  1.78126242E+00
  10   10   10     H    1   --   8.22320678E+01  1.79276446E+00 -2.35732093E-01  1.78425215E+00
  11   11   11     H    1   --   6.28859630E+01  1.79376889E+00 -4.04620106E-01  1.78381683E+00
  12   12   12     H    1   --   6.28617460E+01  1.08224601E+00 -9.55437605E-02  1.08201949E+00
  13   13   13     H    1   --   6.54907359E+01  1.78405240E+00 -8.98166309E-03  1.77435657E+00
  14   14   14     H    1   --   6.30457844E+01  1.00515247E+00 -2.63696005E-02  1.00490174E+00
  15   15   15     H    1   --   6.67252250E+01  1.79093906E+00  1.15670915E+00  1.78100853E+00
  16   16   16     H    1   --   9.67540336E+01  1.72728695E+00  8.51770620E-02  1.71974205E+00
  17   17   17     H    1   --   9.97894591E+01  1.74521216E+00  1.56324263E-01  1.73847518E+00
  18   18   18     H    1   --   6.70104512E+01  1.79403808E+00  5.38181017E-01  1.78411669E+00
  19   19   19     H    1   --   6.92401950E+01  1.79055719E+00 -6.50622995E-01  1.78079287E+00
  20   20   20     H    1   --   7.06573627E+01  1.78438341E+00  1.03229224E-01  1.77411043E+00
  21   21   21     H    1   --   7.02032008E+01  1.78089758E+00  1.37315777E-01  1.77062393E+00
  22   22   22     H    1   --   8.12406219E+01  1.79601546E+00 -1.42484770E-01  1.78624704E+00
  23   23   23     H    1   --   7.04463510E+01  1.79293195E+00  1.84289801E-01  1.78232944E+00
  24   24   24     H    1   --   6.25456141E+01  1.00517973E+00  4.14133056E-02  1.00492622E+00
  25   25   25     Al   13  --   3.21621467E+01  1.05750743E+01 -1.54995827E-01  7.07175668E-01
  26   26   26     Al   13  --   3.31772160E+01  1.06502000E+01 -1.30854856E+00  7.05483033E-01
  27   27   27     Al   13  --   3.32180079E+01  1.10993261E+01  2.75343306E-01  7.06125824E-01
  28   28   28     Al   13  --   3.31799542E+01  1.06234051E+01 -1.15123484E+00  7.03507351E-01
  29   29   29     Al   13  --   3.31804264E+01  1.05087916E+01  2.36366970E-01  7.05460352E-01
  30   30   30     Al   13  --   3.23121313E+01  1.05079188E+01  1.80924454E-02  6.97275147E-01
  31   31   31     Cs   55  --   2.47701578E+02  5.24928510E+01  2.07841085E+00  8.17716057E+00
  32   32   32     Cs   55  --   2.57304482E+02  5.22301840E+01 -1.41610574E+00  8.15631577E+00
  33   33   33     Hg   80  --   2.50344072E+02  8.25205412E+01  9.48189974E-01  2.00596830E+01
  34   34   34     Hg   80  --   2.40421702E+02  7.96956542E+01 -4.60538421E+00  1.99832067E+01
------------------------------------------------------------------------------------------------
  Sum                            2.91465259E+03  3.70489638E+02 -5.68967096E-12  1.00000001E+02
```

critic2 took 6.2 s, reading the grids included, with 16 threads (AMD EPYC).

Then they were found with those settings in the hybrid HSE06.

```
       N       E                     dE             d eps       ncg     rms          rms(c)
DAV:   1    -0.126704962769E+03   -0.12670E+03   -0.26576E+00  1062   0.779E+00    0.199E+01
DAV:   2    -0.126733991181E+03   -0.29028E-01   -0.20668E-01  1562   0.241E+00    0.192E+01
DAV:   3    -0.126729202521E+03    0.47887E-02   -0.11129E-02  1388   0.584E-01    0.154E+01
DAV:   4    -0.126726309580E+03    0.28929E-02   -0.25984E-03  1036   0.250E-01    0.118E+01
DAV:   5    -0.126725055298E+03    0.12543E-02   -0.15753E-03   964   0.170E-01    0.893E+00
DAV:   6    -0.126724521429E+03    0.53387E-03   -0.70015E-04   828   0.133E-01    0.676E+00
DAV:   7    -0.126724282644E+03    0.23878E-03   -0.35720E-04   658   0.119E-01    0.511E+00
DAV:   8    -0.126724169345E+03    0.11330E-03   -0.21440E-04   604   0.121E-01    0.387E+00
DAV:   9    -0.126724115314E+03    0.54032E-04   -0.18382E-04   550   0.112E-01    0.292E+00
DAV:  10    -0.126724091179E+03    0.24135E-04   -0.13512E-04   540   0.102E-01    0.221E+00
DAV:  11    -0.126724081532E+03    0.96473E-05   -0.10108E-04   528   0.840E-02    0.167E+00
DAV:  12    -0.126724077635E+03    0.38968E-05   -0.65202E-05   532   0.734E-02    0.125E+00
DAV:  13    -0.126724076406E+03    0.12295E-05   -0.45290E-05   518   0.567E-02    0.943E-01
DAV:  14    -0.126724075997E+03    0.40825E-06   -0.27285E-05   504   0.482E-02
   1 F= -.12672408E+03 E0= -.12672408E+03  d E =-.509644E-13
```

```
* Integrated atomic properties
# Integrable properties 1 to 4
# Id   cp   ncp   Name  Z   mult     Volume            Pop             Lap          electrons
  1    1    1      H    1   --   6.40771701E+01  1.78420327E+00 -4.20652462E-01  1.77409284E+00
  2    2    2      H    1   --   5.98503282E+01  9.45676141E-01 -9.75427563E-02  9.45908982E-01
  3    3    3      H    1   --   6.65504751E+01  1.69036203E+00  7.45725832E-01  1.68318040E+00
  4    4    4      H    1   --   1.08446520E+02  1.74027948E+00  9.71769894E-02  1.73322483E+00
  5    5    5      H    1   --   6.13083323E+01  1.77316883E+00  2.63110607E-01  1.76298628E+00
  6    6    6      H    1   --   6.11391207E+01  1.76994662E+00  3.49829688E+00  1.75978009E+00
  7    7    7      H    1   --   7.92144271E+01  1.78648430E+00 -6.91120743E-02  1.77760422E+00
  8    8    8      H    1   --   6.43138917E+01  1.78520870E+00  8.90912341E-01  1.77497152E+00
  9    9    9      H    1   --   6.39598282E+01  1.78162108E+00 -4.74153754E-01  1.77138098E+00
  10   10   10     H    1   --   8.18922847E+01  1.78450960E+00 -1.60039875E-01  1.77569644E+00
  11   11   11     H    1   --   6.26292823E+01  1.78475632E+00 -4.10049824E-01  1.77463382E+00
  12   12   12     H    1   --   6.29707728E+01  1.08064787E+00 -8.89498139E-02  1.08101215E+00
  13   13   13     H    1   --   6.52499677E+01  1.77574335E+00 -1.00312941E-02  1.76586379E+00
  14   14   14     H    1   --   6.32353798E+01  1.00555035E+00 -4.46974632E-02  1.00581593E+00
  15   15   15     H    1   --   6.64144703E+01  1.78137565E+00  1.14398267E+00  1.77125125E+00
  16   16   16     H    1   --   9.64860361E+01  1.72171468E+00  1.14164378E-01  1.71419095E+00
  17   17   17     H    1   --   9.96641437E+01  1.74014372E+00  1.55854592E-01  1.73341095E+00
  18   18   18     H    1   --   6.67179502E+01  1.78475699E+00  6.02736661E-01  1.77463624E+00
  19   19   19     H    1   --   6.89730290E+01  1.78237222E+00 -6.27750058E-01  1.77248377E+00
  20   20   20     H    1   --   7.02889053E+01  1.77493847E+00  1.20187214E-01  1.76446850E+00
  21   21   21     H    1   --   6.98185868E+01  1.77117669E+00  1.81718938E-01  1.76071269E+00
  22   22   22     H    1   --   8.08609322E+01  1.78706642E+00 -1.46260077E-01  1.77698856E+00
  23   23   23     H    1   --   7.01252434E+01  1.78409306E+00  1.72802919E-01  1.77323678E+00
  24   24   24     H    1   --   6.27481743E+01  1.00578101E+00  3.43623015E-02  1.00604723E+00
  25   25   25     Al   13  --   3.30902671E+01  1.06054822E+01 -2.59801518E-01  7.36817394E-01
  26   26   26     Al   13  --   3.41641599E+01  1.06799641E+01 -1.45322377E+00  7.34416447E-01
  27   27   27     Al   13  --   3.41553715E+01  1.11289413E+01  3.11935339E-01  7.34939515E-01
  28   28   28     Al   13  --   3.41558811E+01  1.06532814E+01 -1.22844898E+00  7.32585693E-01
  29   29   29     Al   13  --   3.41623780E+01  1.05382843E+01  1.83874086E-01  7.34149532E-01
  30   30   30     Al   13  --   3.32050479E+01  1.05371670E+01  1.33625553E-02  7.25700964E-01
  31   31   31     Cs   55  --   2.47398756E+02  5.24981109E+01  1.84590568E+00  8.18281128E+00
  32   32   32     Cs   55  --   2.57020253E+02  5.22336755E+01 -1.40159063E+00  8.16132101E+00
  33   33   33     Hg   80  --   2.50310276E+02  8.25106515E+01  1.02533498E+00  2.00519157E+01
  34   34   34     Hg   80  --   2.40054944E+02  7.96823570E+01 -4.50914061E+00  1.99717641E+01
------------------------------------------------------------------------------------------------
  Sum                            2.91465259E+03  3.70489492E+02 -9.58522151E-12  1.00000001E+02
```

The error bar is the root of the sum of the squares of the two changes in each element's mean. It covers the settings and the choice between these two functionals, and not the choice of how to divide space.

| Element | First run (e) | Lighter settings (e) | HSE06 (e) | ± |
| --- | --- | --- | --- | --- |
| Cs | +0.830 | +0.833 | +0.828 | 0.006 |
| Al | +2.296 | +2.296 | +2.267 | 0.029 |
| Hg | -0.022 | -0.021 | -0.012 | 0.010 |
| H | -0.641 | -0.642 | -0.635 | 0.007 |

Hirshfeld's rule divides space otherwise. It shares the density at each point among the atoms in proportion to their free, neutral densities, and usually gives smaller charges. Here it was applied to the smooth valence density of the first run.

```
* Integrated atomic properties
# Integrable properties 1 to 4
# Id   cp   ncp   Name  Z   mult     Volume            Pop             Lap          electrons
  1    1    1      H    1   --   3.48691502E+01  1.12302962E+00 -1.57427893E-01  1.09961680E+00
  2    2    2      H    1   --   6.04476672E+01  9.88134797E-01  2.24905226E-02  9.87790355E-01
  3    3    3      H    1   --   4.08880180E+01  1.19067400E+00 -1.45313769E-02  1.17321499E+00
  4    4    4      H    1   --   5.73991464E+01  1.18293230E+00 -2.06528322E-01  1.16706869E+00
  5    5    5      H    1   --   3.28140674E+01  1.13083754E+00 -1.25325580E-01  1.10478738E+00
  6    6    6      H    1   --   3.28606135E+01  1.13088913E+00 -1.27271373E-01  1.10486165E+00
  7    7    7      H    1   --   3.93790689E+01  1.12811427E+00 -2.23634389E-01  1.10547303E+00
  8    8    8      H    1   --   3.38963553E+01  1.13281418E+00 -1.53059464E-01  1.10660747E+00
  9    9    9      H    1   --   3.39083045E+01  1.13281570E+00 -1.53822023E-01  1.10660849E+00
  10   10   10     H    1   --   4.03144163E+01  1.12456122E+00 -2.29780838E-01  1.10213601E+00
  11   11   11     H    1   --   3.42638145E+01  1.12809495E+00 -1.49123423E-01  1.10440999E+00
  12   12   12     H    1   --   6.00537923E+01  1.02669835E+00 -2.47606361E-02  1.02602570E+00
  13   13   13     H    1   --   3.56051966E+01  1.12030645E+00 -1.56360110E-01  1.09793956E+00
  14   14   14     H    1   --   6.18168547E+01  1.00015713E+00 -1.26746212E-02  9.99830923E-01
  15   15   15     H    1   --   3.51405723E+01  1.13105436E+00 -1.62038734E-01  1.10538522E+00
  16   16   16     H    1   --   5.30777495E+01  1.17429743E+00 -1.82010585E-01  1.15734880E+00
  17   17   17     H    1   --   5.49032758E+01  1.18520703E+00 -2.03563639E-01  1.16993190E+00
  18   18   18     H    1   --   3.51182749E+01  1.13112294E+00 -1.61731907E-01  1.10545652E+00
  19   19   19     H    1   --   3.55989808E+01  1.12893096E+00 -1.63829871E-01  1.10388773E+00
  20   20   20     H    1   --   3.63636846E+01  1.12010815E+00 -1.68455027E-01  1.09372494E+00
  21   21   21     H    1   --   3.63868834E+01  1.12014807E+00 -1.68396872E-01  1.09377444E+00
  22   22   22     H    1   --   3.89369909E+01  1.11994494E+00 -2.03048755E-01  1.09455406E+00
  23   23   23     H    1   --   3.72539790E+01  1.11140639E+00 -1.61422047E-01  1.08714371E+00
  24   24   24     H    1   --   6.17680678E+01  1.00004275E+00 -1.21233692E-02  9.99716814E-01
  25   25   25     Al   13  --   1.31642956E+02  1.28622602E+01  6.11215028E-01  2.83988241E+00
  26   26   26     Al   13  --   1.45780132E+02  1.27352895E+01  5.09409114E-01  2.80920977E+00
  27   27   27     Al   13  --   1.36931542E+02  1.26747242E+01  5.61622179E-01  2.76178310E+00
  28   28   28     Al   13  --   1.43807949E+02  1.26624690E+01  5.42456200E-01  2.81707708E+00
  29   29   29     Al   13  --   1.45716679E+02  1.26749286E+01  4.95622775E-01  2.79611246E+00
  30   30   30     Al   13  --   1.33862925E+02  1.25770412E+01  5.15827422E-01  2.76849802E+00
  31   31   31     Cs   55  --   3.09768505E+02  5.28638358E+01  8.32849993E-01  8.66081963E+00
  32   32   32     Cs   55  --   3.15645215E+02  5.46162084E+01  8.07915859E-01  8.63077448E+00
  33   33   33     Hg   80  --   2.16768105E+02  7.53826266E+01 -8.14410748E-01  1.98426354E+01
  34   34   34     Hg   80  --   2.11663654E+02  7.70895482E+01 -7.64077491E-01  1.97759123E+01
------------------------------------------------------------------------------------------------
  Sum                            2.91465259E+03  3.62901254E+02  4.57143878E-10  9.99999998E+01
```

critic2 took 28.7 s, reading the grids included, with 16 threads (AMD EPYC).

| Element | Valence | Mean N | Hirshfeld charge (e) | Bader charge (e) |
| --- | --- | --- | --- | --- |
| Cs | 9 | 8.646 | +0.354 | +0.830 |
| Al | 3 | 2.799 | +0.201 | +2.296 |
| Hg | 20 | 19.809 | +0.191 | -0.022 |
| H | 1 | 1.096 | -0.096 | -0.641 |

The nominal charges are oxidation states that were assumed with the composition, and not calculated, so they need not be this structure's. Against them the mean Bader charges are Cs +0.83 for +1 (83%), Al +2.30 for +3 (77%), Hg -0.02 for +2 (the opposite sign) and H -0.64 for -1 (64%).

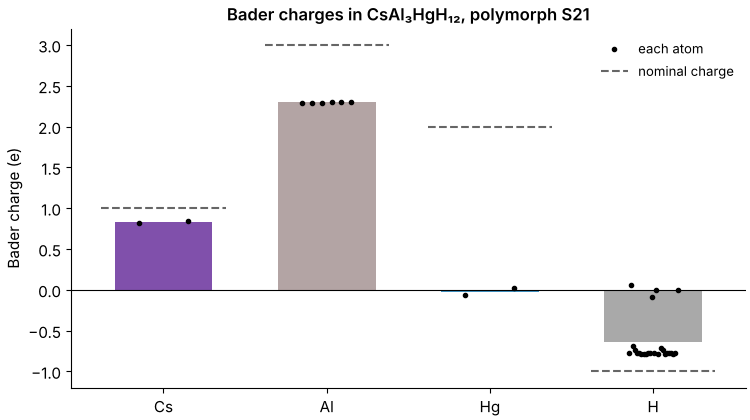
The Bader charge of each atom (dots) and each element's mean (bars), with the assumed nominal charges (dashed).

Neighbours are pairs with no third atom in the sphere that they span, and within 1.2 times either atom's nearest distance, with each distance scaled by the two covalent radii. A contact with under a fifth of the density of the densest one between the same elements is left out, as is one whose line dips twice. Along each pair's straight line the density of all electrons was interpolated, and its least value found. That lies close to the bond critical point of an unbent bond. It is low where closed shells touch, and higher where electrons are shared. Its place divides the distance into two radii.

| Pair | Distance (Å) | In the cell | Least density (e/Å³) | First radius (Å) | Second radius (Å) |
| --- | --- | --- | --- | --- | --- |
| H14–H24 | 0.749 | 1 | 1.819 | 0.37 | 0.37 |
| H12–H2 | 0.752 | 1 | 1.806 | 0.39 | 0.36 |
| Al5–H16 | 1.639 | 1 | 0.502 | 0.82 | 0.82 |
| Al1–H3 | 1.645 | 1 | 0.484 | 0.82 | 0.82 |
| Al2–H4 | 1.663 | 1 | 0.475 | 0.81 | 0.85 |
| Al4–H17 | 1.676 | 1 | 0.460 | 0.82 | 0.85 |
| Al3–H20 | 1.695 | 1 | 0.400 | 0.83 | 0.86 |
| Al3–H21 | 1.695 | 1 | 0.400 | 0.83 | 0.86 |
| Al6–H8 | 1.709 | 1 | 0.383 | 0.84 | 0.87 |
| Al6–H15 | 1.709 | 1 | 0.386 | 0.84 | 0.87 |
| Al6–H9 | 1.709 | 1 | 0.383 | 0.84 | 0.87 |
| Al6–H18 | 1.709 | 1 | 0.386 | 0.84 | 0.87 |
| Al3–H5 | 1.710 | 1 | 0.384 | 0.84 | 0.87 |
| Al3–H6 | 1.710 | 1 | 0.384 | 0.84 | 0.87 |
| Al1–H11 | 1.725 | 1 | 0.390 | 0.85 | 0.88 |
| Al5–H22 | 1.726 | 1 | 0.364 | 0.85 | 0.88 |
| Al6–H22 | 1.730 | 1 | 0.364 | 0.85 | 0.88 |
| Al6–H19 | 1.731 | 1 | 0.364 | 0.85 | 0.88 |
| Al1–H5 | 1.733 | 1 | 0.356 | 0.85 | 0.88 |
| Al1–H6 | 1.734 | 1 | 0.356 | 0.85 | 0.88 |
| Al1–H19 | 1.735 | 1 | 0.358 | 0.85 | 0.88 |
| Al2–H8 | 1.736 | 1 | 0.351 | 0.85 | 0.89 |
| Al2–H9 | 1.736 | 1 | 0.351 | 0.85 | 0.89 |
| Al5–H20 | 1.739 | 1 | 0.351 | 0.85 | 0.89 |
| Al5–H21 | 1.739 | 1 | 0.351 | 0.85 | 0.89 |
| Al2–H23 | 1.741 | 1 | 0.378 | 0.84 | 0.91 |
| Al4–H23 | 1.745 | 1 | 0.380 | 0.84 | 0.91 |
| Al4–H15 | 1.748 | 1 | 0.342 | 0.86 | 0.89 |
| Al4–H18 | 1.748 | 1 | 0.342 | 0.86 | 0.89 |
| Al5–H1 | 1.757 | 1 | 0.365 | 0.84 | 0.91 |
| Al1–H1 | 1.758 | 1 | 0.362 | 0.84 | 0.91 |
| Al4–H7 | 1.759 | 1 | 0.347 | 0.86 | 0.90 |
| Al4–H13 | 1.762 | 1 | 0.364 | 0.85 | 0.92 |
| Al2–H10 | 1.766 | 1 | 0.341 | 0.85 | 0.92 |
| Al3–H10 | 1.774 | 1 | 0.333 | 0.85 | 0.92 |
| Al3–H7 | 1.776 | 1 | 0.331 | 0.85 | 0.92 |
| Al2–H13 | 1.780 | 1 | 0.353 | 0.85 | 0.93 |
| Al5–H11 | 1.791 | 1 | 0.334 | 0.86 | 0.93 |
| Cs2–Hg1 | 3.591 | 1 | 0.083 | 1.80 | 1.80 |
| Cs1–Hg2 | 3.641 | 1 | 0.071 | 1.82 | 1.82 |
| Cs1–Hg1 | 3.767 | 1 | 0.060 | 1.85 | 1.92 |
| Cs1–Hg1 | 3.768 | 1 | 0.060 | 1.85 | 1.92 |
| Cs2–H3 | 2.732 | 1 | 0.117 | 1.67 | 1.07 |
| Cs1–H11 | 2.829 | 1 | 0.090 | 1.73 | 1.10 |
| Cs1–H8 | 2.893 | 1 | 0.082 | 1.76 | 1.13 |
| Cs1–H9 | 2.893 | 1 | 0.082 | 1.76 | 1.13 |
| Cs1–H16 | 2.948 | 1 | 0.082 | 1.77 | 1.18 |
| Cs2–H18 | 3.034 | 1 | 0.062 | 1.82 | 1.21 |
| Cs1–H12 | 3.035 | 1 | 0.055 | 1.85 | 1.18 |
| Cs2–H15 | 3.037 | 1 | 0.061 | 1.82 | 1.21 |
| Cs2–H1 | 3.047 | 1 | 0.062 | 1.83 | 1.22 |
| Cs2–H12 | 3.212 | 1 | 0.035 | 1.96 | 1.25 |
| Cs1–H4 | 3.218 | 1 | 0.053 | 1.87 | 1.35 |
| Cs2–H12 | 3.218 | 1 | 0.034 | 1.96 | 1.26 |
| Cs1–H4 | 3.219 | 1 | 0.053 | 1.87 | 1.35 |
| Cs2–H17 | 3.262 | 1 | 0.048 | 1.89 | 1.37 |
| Cs2–H14 | 3.266 | 1 | 0.040 | 1.93 | 1.34 |
| Cs2–H17 | 3.270 | 1 | 0.047 | 1.90 | 1.37 |
| Cs2–H24 | 3.271 | 1 | 0.040 | 1.93 | 1.34 |
| Cs2–H4 | 3.384 | 1 | 0.035 | 2.00 | 1.39 |
| Cs1–H17 | 3.446 | 1 | 0.032 | 2.03 | 1.41 |

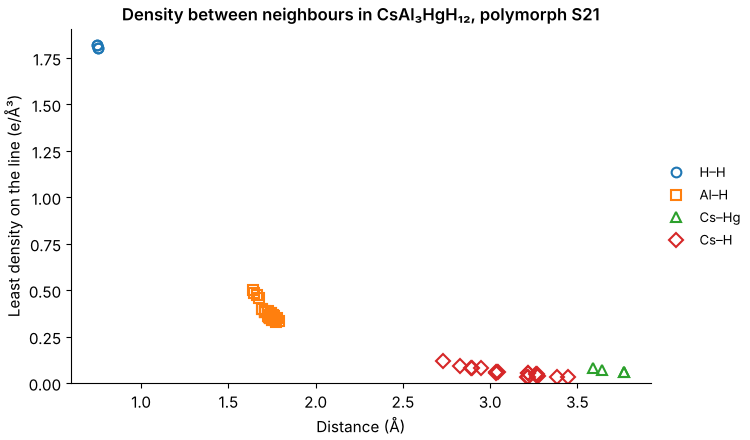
The least electron density on the straight line between each pair of neighbours, against their distance.

This is the density in e/Å³ along the densest contact of each pair of elements, against the share of the way from the first atom to the second.

| Share | H–H, 0.75 Å | Al–H, 1.64 Å | Cs–Hg, 3.59 Å | Cs–H, 2.73 Å |
| --- | --- | --- | --- | --- |
| 0.15 | 2.35 | 31.6 | 7.7 | 25 |
| 0.20 | 2.19 | 14.6 | 2.22 | 7.19 |
| 0.25 | 2.06 | 6.29 | 1.14 | 2.65 |
| 0.30 | 1.97 | 2.71 | 0.625 | 1.47 |
| 0.35 | 1.9 | 1.27 | 0.323 | 0.929 |
| 0.40 | 1.85 | 0.718 | 0.169 | 0.578 |
| 0.45 | 1.83 | 0.536 | 0.101 | 0.349 |
| 0.50 | 1.82 | 0.502 | 0.083 | 0.215 |
| 0.55 | 1.83 | 0.529 | 0.102 | 0.145 |
| 0.60 | 1.85 | 0.586 | 0.16 | 0.118 |
| 0.65 | 1.9 | 0.666 | 0.286 | 0.127 |
| 0.70 | 1.97 | 0.776 | 0.575 | 0.167 |
| 0.75 | 2.06 | 0.924 | 1.32 | 0.244 |
| 0.80 | 2.19 | 1.12 | 3.56 | 0.38 |
| 0.85 | 2.35 | 1.37 | 10.4 | 0.62 |

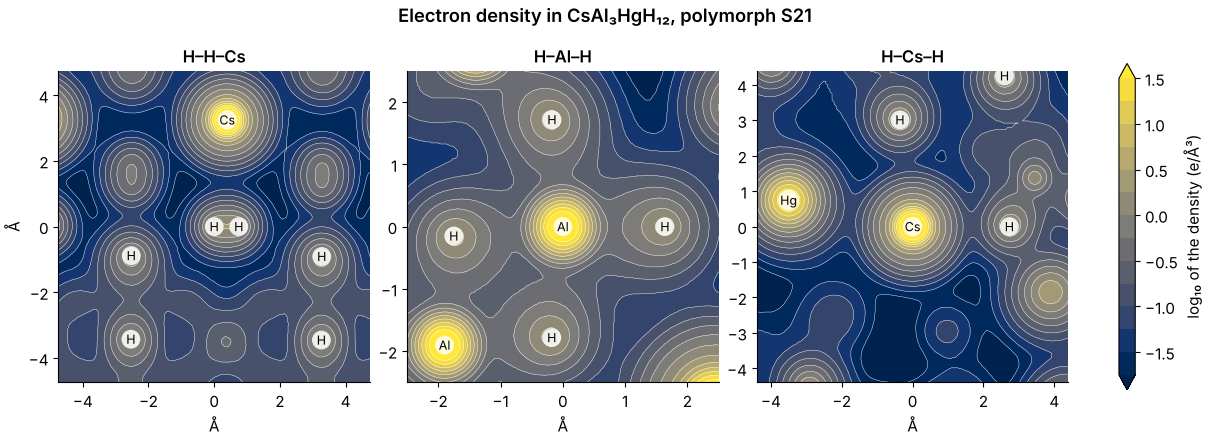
The density of all electrons in planes through H–H–Cs, H–Al–H and H–Cs–H, with contours a quarter of a decade apart. Atoms within 0.35 Å of a plane are labelled.

The electron localisation function, ELF, is near 1 where electrons pair, 0.5 in a uniform gas, and near 0 between closed shells. It was found from the smooth valence orbitals on a grid of 36×48×60 points, so it is only qualitative near a nucleus, and means nothing inside the cores. These are its values along the same lines.

| Share | H–H | Al–H | Cs–Hg | Cs–H |
| --- | --- | --- | --- | --- |
| 0.25 | 1.00 | 0.37 | 0.91 | 0.87 |
| 0.30 | 1.00 | 0.71 | 0.87 | 0.90 |
| 0.35 | 1.00 | 0.91 | 0.76 | 0.89 |
| 0.40 | 1.00 | 0.96 | 0.41 | 0.85 |
| 0.45 | 1.00 | 0.97 | 0.11 | 0.70 |
| 0.50 | 1.00 | 0.99 | 0.07 | 0.42 |
| 0.55 | 1.00 | 0.99 | 0.16 | 0.15 |
| 0.60 | 1.00 | 1.00 | 0.32 | 0.09 |
| 0.65 | 1.00 | 1.00 | 0.38 | 0.17 |
| 0.70 | 1.00 | 1.00 | 0.38 | 0.54 |
| 0.75 | 1.00 | 1.00 | 0.43 | 0.91 |

| Pair | Mean ELF where the density is least |
| --- | --- |
| H–H | 1.00 |
| Al–H | 0.92 |
| Cs–Hg | 0.05 |
| Cs–H | 0.04 |

Only the outer shell of Al counts in this ELF, which raises it beside that element even where a bond is ionic. A high value there doesn't show covalent bonding.

Its maxima above 0.6 that lie over 0.45 Å from every nucleus mark bonding pairs, lone pairs, or the closed outer shell of an anion or a cation. One this close to a heavy atom can lie inside its core. In a void with almost no density the function is unreliable. Those over 0.5 Å beyond the nearest atom's covalent radius aren't listed. This is the highest beside each site.

| Nearest site | ELF | Fractional position | Distance (Å) | Next nearest | Its distance (Å) |
| --- | --- | --- | --- | --- | --- |
| Cs1 | 0.91 | 0.306 0.062 0.217 | 0.87 | H11 | 2.47 |
| Cs2 | 0.91 | 0.611 0.604 0.583 | 0.89 | H3 | 2.42 |

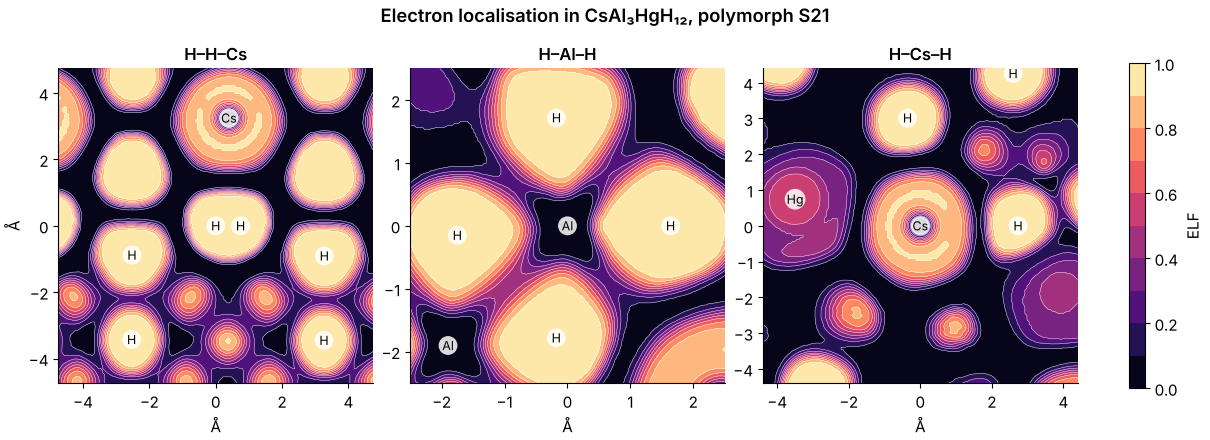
The electron localisation function of the valence electrons in planes through H–H–Cs, H–Al–H and H–Cs–H. Atoms within 0.35 Å of a plane are labelled, and values inside their cores mean nothing. Any specks or ragged edges where the density is low are numerical noise.

VASP averages an electron's electrostatic energy in the smooth density over a small sphere round each nucleus. Between atoms of one element, a lower energy tends to bind the core electrons more tightly. It isn't a core level, which also feels exchange and correlation, and the true shape of the atom's own shells inside its sphere. So calculated core levels can split by more or less. These are VASP's values in eV, with the atoms in order of atomic number.

```
 average (electrostatic) potential at core
       1 -33.4823       2 -35.8869       3 -32.9378       4 -32.4221       5 -33.7318
       6 -33.7259       7 -33.4311       8 -33.9402       9 -33.9404      10 -33.4071
      11 -33.5899      12 -35.9456      13 -33.2878      14 -35.2457      15 -33.9156
      16 -32.3628      17 -32.5625      18 -33.9154      19 -33.7327      20 -33.6068
      21 -33.6054      22 -33.7061      23 -33.3193      24 -35.2460      25 -80.8551
      26 -80.9214      27 -81.1056      28 -80.9948      29 -80.8464      30 -81.2949
      31 -76.8415      32 -77.0903      33 -98.5599      34 -98.3911
```

| Site | Energy at the core (eV) | Below the element's mean (eV) | Madelung potential of the Bader charges (V) | Of the nominal charges (V) |
| --- | --- | --- | --- | --- |
| Cs1 | -76.841 | -0.12 | -6.83 | -9.60 |
| Cs2 | -77.090 | +0.12 | -7.13 | -10.37 |
| Al1 | -80.855 | -0.15 | -24.71 | -27.81 |
| Al2 | -80.921 | -0.08 | -24.19 | -32.88 |
| Al3 | -81.106 | +0.10 | -25.02 | -32.24 |
| Al4 | -80.995 | -0.01 | -24.30 | -29.55 |
| Al5 | -80.846 | -0.16 | -24.45 | -36.22 |
| Al6 | -81.295 | +0.29 | -24.79 | -31.31 |
| Hg1 | -98.560 | +0.08 | -1.84 | -9.42 |
| Hg2 | -98.391 | -0.08 | -2.99 | -9.70 |
| H1 | -33.482 | -0.31 | +13.43 | +18.16 |
| H2 | -35.887 | +2.10 | -3.47 | -16.65 |
| H3 | -32.938 | -0.85 | +8.18 | +19.91 |
| H4 | -32.422 | -1.37 | +9.57 | +7.98 |
| H5 | -33.732 | -0.06 | +12.67 | +21.65 |
| H6 | -33.726 | -0.06 | +12.64 | +21.63 |
| H7 | -33.431 | -0.36 | +12.39 | +17.21 |
| H8 | -33.940 | +0.15 | +13.77 | +16.61 |
| H9 | -33.940 | +0.15 | +13.74 | +16.60 |
| H10 | -33.407 | -0.38 | +12.49 | +15.62 |
| H11 | -33.590 | -0.20 | +13.64 | +17.33 |
| H12 | -35.946 | +2.16 | +0.12 | -13.60 |
| H13 | -33.288 | -0.50 | +12.61 | +21.43 |
| H14 | -35.246 | +1.46 | -2.48 | -16.32 |
| H15 | -33.916 | +0.13 | +13.43 | +19.67 |
| H16 | -32.363 | -1.43 | +8.82 | +3.75 |
| H17 | -32.562 | -1.23 | +9.18 | +15.20 |
| H18 | -33.915 | +0.13 | +13.45 | +19.66 |
| H19 | -33.733 | -0.06 | +12.48 | +22.74 |
| H20 | -33.607 | -0.18 | +13.04 | +12.37 |
| H21 | -33.605 | -0.18 | +13.01 | +12.38 |
| H22 | -33.706 | -0.08 | +13.10 | +11.72 |
| H23 | -33.319 | -0.47 | +13.36 | +14.05 |
| H24 | -35.246 | +1.46 | -2.49 | -16.31 |

The Madelung potentials are Ewald sums over point charges at the other nuclei. A higher one binds electrons more tightly, but it leaves out the atom's own charge and the shapes of its neighbours, so it need not follow small shifts. Their energy, E = ½ Σ qV, is -7.93 eV per atom with the Bader charges and -13.10 with the nominal ones.

## Inelastic neutron scattering of polymorph S21

The phonons here are calculated in the learned interatomic potential that was used for the structure search.

A neutron that creates a phonon loses that phonon's energy, so the scattering at each momentum transfer Q maps the spectrum. For one mode of angular frequency ω and eigenvector e, the strength is |Σ b·exp(−Q·U·Q/2)·(Q·e)/√m|²·(n + 1)·ħ/(2ω). Σ runs over the primitive cell's N atoms, b is the natural element's coherent scattering length in pymatgen's table, U the atom's mean square displacement, m its mass and n the mode's occupation. The dynamical matrix is taken at Q with the atoms' positions in its phases, so e already holds the phase factor through which the atoms interfere. S(Q, E) is the sum of the strengths in an energy bin, averaged over the directions of Q, and divided by N and by the bin's width. Modes under 0.1 THz are left out.

### Polymorph S21

The phonons are the learned potential's, from a supercell of 2890 atoms. In each of 40 shells of Q, 0.25 1/Å thick, 100 vectors were drawn at random. The table gives S(Q, E) in thousandths of fm² per meV and atom, averaged over ranges of Q in 1/Å. Empty rows are skipped. Below the optical modes the scattering comes from few of the vectors, and is the least sure. Warming fills the low modes, but its thermal factor also weakens every one-phonon line, so the warm spectrum can lie under the cold one at high energies.

| Energy (meV) | 20 K, Q 0 to 2 | 20 K, Q 2 to 4 | 20 K, Q 4 to 6 | 20 K, Q 6 to 8 | 20 K, Q 8 to 10 | 300 K, Q 2 to 10 |
| --- | --- | --- | --- | --- | --- | --- |
| 0.0 to 2.6 | 17.1 | 117.8 | 266.7 | 409.8 | 553.2 | 375.2 |
| 2.6 to 5.2 | 9.3 | 63.9 | 143.9 | 247.5 | 325.6 | 195.7 |
| 5.2 to 7.8 | 3.9 | 23.0 | 52.8 | 88.3 | 115.0 | 60.8 |
| 7.8 to 10.3 | 0.9 | 7.8 | 16.0 | 28.1 | 38.3 | 22.8 |
| 10.3 to 12.9 | 0.6 | 14.1 | 21.0 | 28.6 | 27.3 | 29.1 |
| 12.9 to 15.5 | 4.0 | 20.9 | 17.5 | 17.0 | 15.5 | 17.0 |
| 15.5 to 18.1 | 18.1 | 60.0 | 40.8 | 32.3 | 24.5 | 26.5 |
| 18.1 to 20.7 | 14.4 | 48.2 | 37.5 | 26.5 | 18.5 | 20.7 |
| 20.7 to 23.3 | 6.2 | 22.2 | 16.4 | 27.0 | 22.9 | 15.1 |
| 23.3 to 25.8 | 2.1 | 11.9 | 11.8 | 20.8 | 19.3 | 12.0 |
| 25.8 to 28.4 | 2.0 | 15.0 | 17.7 | 22.0 | 22.7 | 12.8 |
| 28.4 to 31.0 | 7.5 | 37.0 | 34.8 | 27.6 | 24.7 | 17.2 |
| 31.0 to 33.6 | 0.3 | 7.1 | 10.2 | 12.7 | 17.2 | 8.4 |
| 33.6 to 36.2 | 7.3 | 30.1 | 31.3 | 20.7 | 17.8 | 12.2 |
| 36.2 to 38.8 | 0.3 | 4.4 | 6.4 | 10.5 | 10.8 | 5.7 |
| 38.8 to 41.3 | 0.3 | 6.4 | 10.0 | 13.9 | 16.5 | 8.2 |
| 41.3 to 43.9 | 0.6 | 8.0 | 14.3 | 11.7 | 10.8 | 5.0 |
| 43.9 to 46.5 | 0.1 | 2.3 | 5.6 | 2.6 | 3.5 | 2.3 |
| 46.5 to 49.1 | 0.5 | 6.5 | 10.2 | 15.1 | 14.7 | 7.1 |
| 49.1 to 51.7 | 0.1 | 3.5 | 5.3 | 6.1 | 4.6 | 3.0 |
| 51.7 to 54.3 | 0.2 | 4.5 | 6.5 | 7.1 | 5.3 | 3.3 |
| 54.3 to 56.8 | 0.5 | 9.1 | 16.2 | 13.4 | 9.1 | 4.8 |
| 56.8 to 59.4 | 0.2 | 4.5 | 7.1 | 7.5 | 6.8 | 3.7 |
| 59.4 to 62.0 | 0.7 | 10.2 | 16.4 | 14.4 | 10.4 | 5.9 |
| 62.0 to 64.6 | 0.3 | 5.5 | 9.9 | 8.2 | 7.9 | 4.1 |
| 64.6 to 67.2 | 0.4 | 7.4 | 10.0 | 11.4 | 11.1 | 5.6 |
| 67.2 to 69.8 | 0.5 | 8.3 | 14.0 | 13.1 | 12.2 | 6.5 |
| 69.8 to 72.3 | 0.7 | 9.9 | 17.0 | 17.3 | 15.9 | 8.1 |
| 72.3 to 74.9 | 1.0 | 11.8 | 20.0 | 20.8 | 17.9 | 9.6 |
| 74.9 to 77.5 | 1.4 | 13.4 | 24.1 | 28.0 | 22.3 | 11.8 |
| 77.5 to 80.1 | 1.4 | 14.9 | 30.7 | 29.3 | 24.0 | 13.8 |
| 80.1 to 82.7 | 1.4 | 13.1 | 23.1 | 25.6 | 20.6 | 11.6 |
| 82.7 to 85.3 | 1.9 | 18.4 | 31.4 | 37.8 | 31.9 | 16.4 |
| 85.3 to 87.8 | 1.2 | 14.4 | 24.9 | 27.0 | 27.4 | 12.9 |
| 87.8 to 90.4 | 0.9 | 7.9 | 14.9 | 18.3 | 17.5 | 8.2 |
| 90.4 to 93.0 | 0.6 | 9.3 | 18.5 | 23.9 | 16.8 | 10.0 |
| 93.0 to 95.6 | 1.8 | 13.3 | 26.0 | 27.9 | 22.5 | 12.3 |
| 95.6 to 98.2 | 1.2 | 10.5 | 18.1 | 23.5 | 18.2 | 9.4 |
| 98.2 to 100.8 | 1.3 | 10.6 | 23.2 | 24.1 | 20.3 | 11.0 |
| 100.8 to 103.3 | 1.0 | 6.6 | 9.3 | 13.5 | 11.1 | 5.9 |
| 103.3 to 105.9 | 0.7 | 3.0 | 6.0 | 5.7 | 4.7 | 2.8 |
| 105.9 to 108.5 | 1.1 | 3.7 | 9.0 | 8.2 | 7.6 | 3.9 |
| 108.5 to 111.1 | 1.9 | 8.6 | 15.5 | 16.3 | 16.1 | 7.9 |
| 111.1 to 113.7 | 1.9 | 6.7 | 11.3 | 15.3 | 12.2 | 6.4 |
| 113.7 to 116.3 | 3.3 | 9.2 | 19.1 | 25.3 | 18.3 | 10.2 |
| 116.3 to 118.8 | 1.7 | 6.3 | 12.5 | 13.2 | 12.7 | 6.3 |
| 118.8 to 121.4 | 1.2 | 8.5 | 16.7 | 21.2 | 16.9 | 8.7 |
| 121.4 to 124.0 | 2.1 | 12.0 | 26.8 | 30.7 | 27.9 | 13.0 |
| 124.0 to 126.6 | 1.7 | 9.1 | 18.6 | 24.2 | 20.4 | 9.6 |
| 126.6 to 129.2 | 0.0 | 0.5 | 0.8 | 0.4 | 1.0 | 0.4 |
| 129.2 to 131.8 | 1.1 | 5.4 | 11.7 | 14.1 | 11.7 | 6.2 |
| 131.8 to 134.3 | 1.3 | 6.3 | 12.9 | 17.7 | 14.2 | 7.3 |
| 134.3 to 136.9 | 1.8 | 5.8 | 13.6 | 16.2 | 14.8 | 7.3 |
| 136.9 to 139.5 | 2.5 | 9.0 | 20.7 | 28.0 | 23.5 | 11.5 |
| 139.5 to 142.1 | 0.3 | 1.3 | 2.3 | 3.7 | 2.5 | 1.4 |
| 142.1 to 144.7 | 1.9 | 5.4 | 12.2 | 16.7 | 13.7 | 6.8 |
| 152.4 to 155.0 | 0.9 | 6.0 | 10.2 | 14.7 | 15.4 | 6.2 |
| 155.0 to 157.6 | 0.7 | 5.7 | 10.6 | 14.1 | 15.1 | 5.5 |
| 165.3 to 167.9 | 0.4 | 3.5 | 6.2 | 8.9 | 8.1 | 3.4 |
| 167.9 to 170.5 | 0.3 | 1.9 | 3.7 | 5.0 | 5.0 | 1.9 |
| 170.5 to 173.1 | 0.5 | 3.7 | 7.6 | 9.8 | 9.3 | 4.2 |
| 173.1 to 175.7 | 0.7 | 3.9 | 8.9 | 12.0 | 12.0 | 5.0 |
| 175.7 to 178.3 | 0.4 | 1.9 | 4.1 | 5.5 | 5.6 | 2.3 |
| 178.3 to 180.8 | 0.3 | 1.7 | 3.9 | 4.9 | 4.6 | 2.0 |
| 180.8 to 183.4 | 0.4 | 2.4 | 5.8 | 7.8 | 7.7 | 3.1 |
| 183.4 to 186.0 | 0.0 | 0.3 | 0.5 | 0.4 | 0.6 | 0.2 |
| 186.0 to 188.6 | 0.9 | 3.6 | 9.6 | 11.1 | 12.7 | 4.8 |
| 188.6 to 191.2 | 1.2 | 5.5 | 11.7 | 14.8 | 14.6 | 6.0 |
| 191.2 to 193.8 | 0.4 | 4.0 | 7.0 | 9.9 | 9.6 | 3.5 |
| 193.8 to 196.3 | 0.5 | 5.5 | 9.8 | 11.8 | 11.9 | 5.0 |
| 196.3 to 198.9 | 0.6 | 5.8 | 11.1 | 14.9 | 14.7 | 5.8 |
| 198.9 to 201.5 | 0.4 | 4.9 | 9.5 | 10.9 | 12.7 | 5.1 |
| 201.5 to 204.1 | 0.4 | 4.9 | 8.9 | 11.0 | 11.4 | 4.9 |
| 204.1 to 206.7 | 0.4 | 4.2 | 9.1 | 10.3 | 10.3 | 4.6 |
| 206.7 to 209.3 | 0.3 | 2.5 | 6.2 | 6.7 | 8.0 | 3.1 |
| 209.3 to 211.8 | 0.3 | 4.3 | 8.0 | 10.0 | 10.8 | 4.7 |
| 211.8 to 214.4 | 0.1 | 1.5 | 3.6 | 3.9 | 3.9 | 1.9 |
| 214.4 to 217.0 | 0.2 | 1.4 | 3.2 | 4.4 | 4.0 | 1.9 |
| 217.0 to 219.6 | 0.2 | 1.1 | 2.8 | 3.6 | 4.0 | 1.6 |
| 219.6 to 222.2 | 0.2 | 1.3 | 3.0 | 4.5 | 4.1 | 1.9 |
| 222.2 to 224.8 | 0.4 | 1.7 | 3.9 | 6.4 | 5.6 | 2.6 |
| 224.8 to 227.3 | 0.6 | 2.0 | 4.4 | 6.2 | 5.2 | 2.5 |
| 227.3 to 229.9 | 0.8 | 2.3 | 5.2 | 8.4 | 6.8 | 3.2 |
| 229.9 to 232.5 | 1.1 | 2.9 | 7.8 | 10.7 | 9.4 | 4.4 |
| 232.5 to 235.1 | 0.8 | 2.0 | 5.5 | 8.7 | 6.0 | 3.2 |
| 235.1 to 237.7 | 1.1 | 2.1 | 6.6 | 8.8 | 7.6 | 3.6 |
| 237.7 to 240.3 | 0.0 | 0.1 | 0.2 | 0.2 | 0.3 | 0.1 |
| 242.8 to 245.4 | 1.3 | 2.9 | 7.0 | 9.9 | 9.1 | 4.3 |
| 245.4 to 248.0 | 1.8 | 2.3 | 8.1 | 10.0 | 9.4 | 4.3 |
| 529.6 to 532.2 | 0.1 | 1.3 | 2.1 | 1.0 | 0.1 | 0.2 |
| 534.8 to 537.4 | 0.1 | 1.1 | 1.5 | 0.4 | 0.0 | 0.1 |

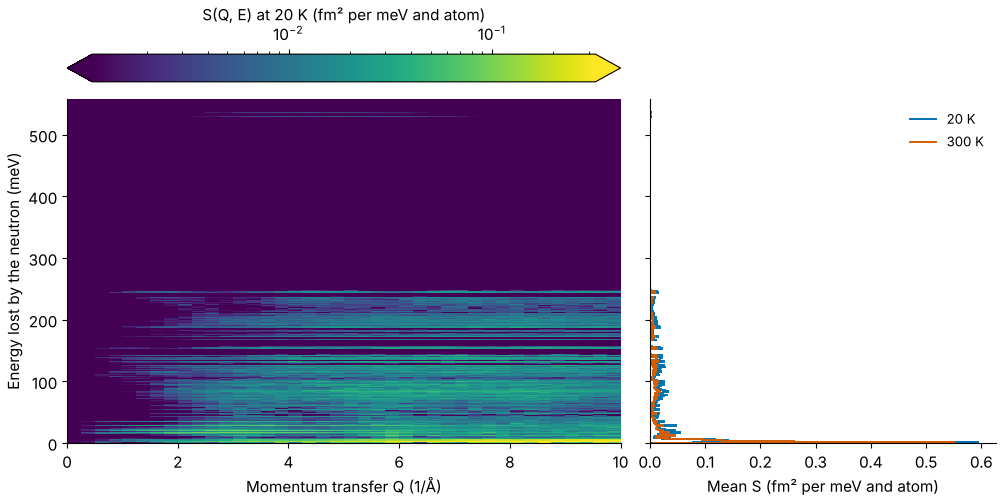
The coherent one-phonon scattering by a powder of S21 at 20 K (left, on a logarithmic scale), and its mean over Q from 2 to 10 1/Å at two temperatures (right). The speckle comes from sampling 100 vectors in each shell of Q.

These are the peaks of the mean spectrum at 20 K. A peak is a bin, 1.29 meV wide, that stands over three combined standard errors above the dip between it and any higher one. The search starts after the first bin that lies wholly above 0.1 THz, and at most the ten highest are listed. The spectrum is highest at 1.9 meV, with S = 0.5964 ±0.0076, but that bin doesn't pass this test, so the table omits it.

| Energy (meV) | THz | S (fm² per meV and atom) | Standard error of S over ten batches of directions |
| --- | --- | --- | --- |
| 8.4 | 2.03 | 0.0383 | ±0.0008 |
| 12.3 | 2.97 | 0.0356 | ±0.0011 |
| 17.4 | 4.22 | 0.0549 | ±0.0011 |
| 20.0 | 4.84 | 0.0460 | ±0.0011 |
| 22.6 | 5.47 | 0.0280 | ±0.0009 |
| 29.1 | 7.03 | 0.0465 | ±0.0012 |
| 35.5 | 8.59 | 0.0256 | ±0.0009 |
| 78.1 | 18.90 | 0.0330 | ±0.0006 |
| 83.3 | 20.15 | 0.0328 | ±0.0007 |
| 123.4 | 29.83 | 0.0286 | ±0.0006 |

### Limits

As a test, six supercells were drawn from the harmonic phonons' own distribution of displacements, with zero-point motion. This is the rms force that the harmonic constants miss in them, as a share of the whole, at the first of 100, 300 and 600 K where it passes 40%. The test's supercell is smaller than the phonons', and has harmonic constants of its own. A large share need not shift an element's mean frequency much.

| T (K) | All atoms of S21 | H | Al | Cs | Hg |
| --- | --- | --- | --- | --- | --- |
| 100 | 70% | 76% | 41% | 45% | 46% |

The bars cover the sampling alone. Incoherent scattering, absorption, scattering by several phonons and the modes' widths are left out, as is which Q and E an instrument can reach. For these phonons DFT's structure of S21 was relaxed afresh in the learned potential, which changed it by 4.0% in volume and up to 0.35 Å in an atom's place. The phonons are those of the result, which can differ from the search's structure too. With the force constants interpolated between the supercell's own wave vectors, S21 has imaginary modes down to 0.40i THz, which are left out of any sum that meets them. At q = (1, 0, 0) in the conventional cell's reciprocal axes, interpolation gives 0.40i THz, and a supercell that holds that wave vector gives 0.25 THz. So that mode is an artefact of the interpolation. False softness tends to overstate the atoms' thermal motion, and makes other values that hang on the lowest modes less sure. In S21 70% of the rms force at 100 K isn't harmonic, so its values at that temperature and above are rough. No separate long-range electric term is added to the phonons, so the splitting of longitudinal from transverse optical modes is missing at Γ and rough near it. Neutrons are strongly absorbed by natural Hg, and that absorption is left out. Ordinary hydrogen scatters mostly incoherently, so a measured spectrum would follow its own motion instead.

## Powder patterns and thermal motion of polymorph S21

DFT here is VASP in r²SCAN+rVV10.

The phonons here are calculated in the learned interatomic potential that was used for the structure search.

A powder pattern is how a laboratory would recognise the phase. The lines' places follow from the cell by Bragg's law, λ = 2d sin θ, and their strengths from the structure factor F = Σ f·exp(−2π² g·U·g)·exp(2πi g·r), summed over the atoms. Here g is the reciprocal vector of length 1/d, r an atom's place, U its tensor of mean square displacements, and f its scattering strength. For X-rays f starts at the atomic number and falls with sin θ/λ, and for neutrons it's a fixed length, which doesn't grow with the atomic number. Both come from standard tables for neutral, natural atoms. The wavelength is set to λ = 1.5406 Å (copper Kα₁) throughout.

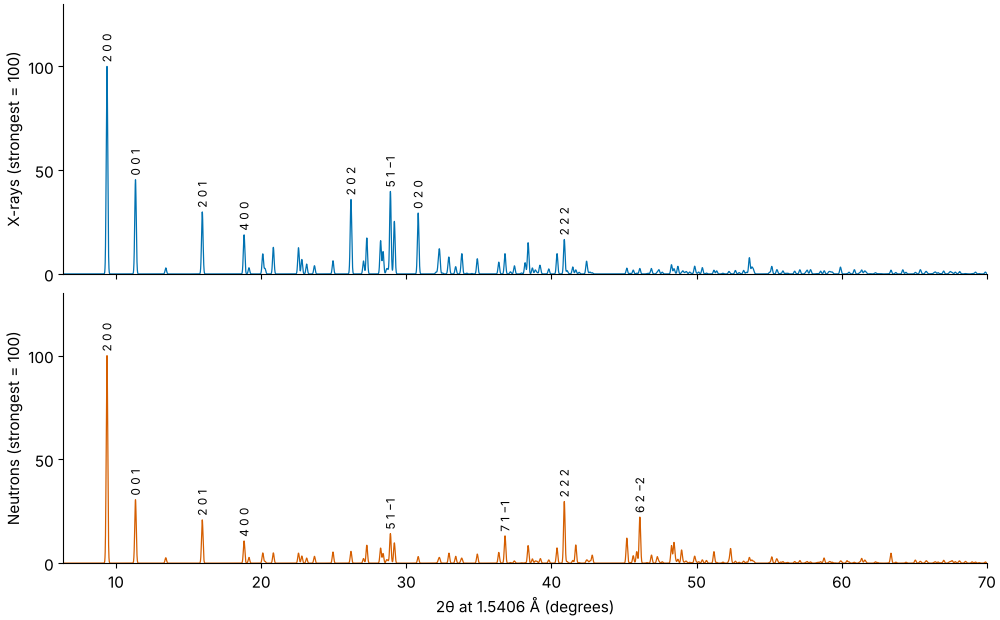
The calculated powder pattern of S21, for X-rays (top) and neutrons (bottom). Lines are given a full width of 0.12°, and some strong peaks are labelled, in the conventional cell of S21, by the reflection that adds the most at their top.

### Polymorph S21

DFT's static cell, in Cm, has a = 19.122, b = 5.797 and c = 7.910 Å, with α = 90.0°, β = 99.9° and γ = 90.0°. No thermal expansion could be calculated for it, so that cell is used, and a warm sample's lines would shift.

#### Thermal motion

An atom of mass m has U = Σ E·e·e*/(m·ω²), averaged over the mesh's wave vectors and summed over the branches, where E is a mode's energy with its zero-point part and e the atom's part of its eigenvector. These come from the learned potential's harmonic phonons, on a mesh of 10×8×6. A finite mesh misses a little of the longest waves' motion. At 300 K the distinct sites have the following, in Å², with B = 8π²U for the mean.

| Element and Wyckoff letter | x | y | z | Least U | Middle | Greatest | Mean U | B |
| --- | --- | --- | --- | --- | --- | --- | --- | --- |
| H a | 0.6133 | 0.9994 | 0.5382 | 0.0234 | 0.0326 | 0.0365 | 0.0308 | 2.43 |
| H a | 0.3589 | 0.4988 | 0.4283 | 0.1166 | 0.1444 | 0.2294 | 0.1634 | 12.90 |
| H a | 0.5114 | 0.9992 | 0.6968 | 0.0319 | 0.0435 | 0.0465 | 0.0406 | 3.21 |
| H a | 0.2895 | 0.0000 | 0.1459 | 0.0367 | 0.0406 | 0.0500 | 0.0424 | 3.35 |
| H b | 0.6011 | 0.7006 | 0.7458 | 0.0175 | 0.0292 | 0.0562 | 0.0343 | 2.71 |
| H a | 0.5899 | 0.4997 | 0.4702 | 0.0237 | 0.0388 | 0.0457 | 0.0361 | 2.85 |
| H b | 0.6964 | 0.7987 | 0.0883 | 0.0170 | 0.0285 | 0.0564 | 0.0340 | 2.68 |
| H a | 0.2082 | 0.9996 | 0.8683 | 0.0236 | 0.0379 | 0.0458 | 0.0358 | 2.83 |
| H a | 0.6900 | 0.9997 | 0.7907 | 0.0245 | 0.0332 | 0.0349 | 0.0309 | 2.44 |
| H a | 0.3903 | 0.4996 | 0.3824 | 0.1111 | 0.1425 | 0.1838 | 0.1458 | 11.51 |
| H a | 0.6073 | 0.4996 | 0.0368 | 0.0238 | 0.0320 | 0.0407 | 0.0321 | 2.54 |
| H b | 0.3245 | 0.0635 | 0.5503 | 0.1327 | 0.2088 | 0.3181 | 0.2199 | 17.36 |
| H b | 0.5913 | 0.8008 | 0.2401 | 0.0173 | 0.0288 | 0.0580 | 0.0347 | 2.74 |
| H a | 0.2934 | 0.4997 | 0.6266 | 0.0326 | 0.0452 | 0.0480 | 0.0420 | 3.31 |
| H a | 0.4997 | 0.4995 | 0.2042 | 0.0367 | 0.0408 | 0.0519 | 0.0431 | 3.41 |
| H a | 0.5899 | 0.9997 | 0.9661 | 0.0232 | 0.0377 | 0.0445 | 0.0351 | 2.77 |
| H b | 0.2018 | 0.7987 | 0.5854 | 0.0176 | 0.0294 | 0.0581 | 0.0350 | 2.77 |
| H a | 0.2043 | 0.4996 | 0.3557 | 0.0234 | 0.0382 | 0.0457 | 0.0358 | 2.82 |
| H a | 0.6812 | 0.4999 | 0.2945 | 0.0233 | 0.0332 | 0.0400 | 0.0322 | 2.54 |
| Al a | 0.5984 | 0.9993 | 0.7513 | 0.0109 | 0.0138 | 0.0263 | 0.0170 | 1.34 |
| Al a | 0.2017 | 0.9998 | 0.0883 | 0.0101 | 0.0145 | 0.0294 | 0.0180 | 1.42 |
| Al a | 0.6519 | 0.4995 | 0.6650 | 0.0086 | 0.0134 | 0.0307 | 0.0176 | 1.39 |
| Al a | 0.5886 | 0.4997 | 0.2473 | 0.0105 | 0.0146 | 0.0296 | 0.0182 | 1.44 |
| Al a | 0.2066 | 0.4996 | 0.5747 | 0.0114 | 0.0141 | 0.0268 | 0.0174 | 1.38 |
| Al a | 0.6444 | 0.9997 | 0.1649 | 0.0084 | 0.0127 | 0.0322 | 0.0178 | 1.41 |
| Cs a | 0.3247 | 0.5000 | 0.0048 | 0.0287 | 0.0419 | 0.0445 | 0.0383 | 3.03 |
| Cs a | 0.4598 | 0.0003 | 0.3525 | 0.0379 | 0.0418 | 0.0608 | 0.0469 | 3.70 |
| Hg a | 0.4338 | 0.0000 | 0.8920 | 0.0373 | 0.0635 | 0.0855 | 0.0621 | 4.90 |
| Hg a | 0.4753 | 0.5003 | 0.7791 | 0.0405 | 0.0420 | 0.2076 | 0.0967 | 7.64 |

| T (K) | Mean U of H | Mean U of Al | Mean U of Cs | Mean U of Hg |
| --- | --- | --- | --- | --- |
| 0 | 0.0274 | 0.0032 | 0.0031 | 0.0035 |
| 100 | 0.0341 | 0.0069 | 0.0145 | 0.0266 |
| 200 | 0.0466 | 0.0121 | 0.0285 | 0.0530 |
| 300 | 0.0609 | 0.0177 | 0.0426 | 0.0794 |
| 400 | 0.0761 | 0.0233 | 0.0567 | 0.1058 |
| 600 | 0.1079 | 0.0346 | 0.0851 | 0.1587 |
| 900 | 0.1571 | 0.0517 | 0.1275 | 0.2380 |

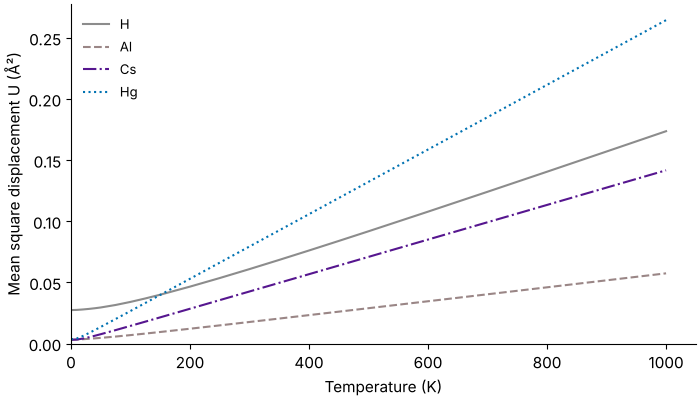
The harmonic mean square displacement along one direction in S21, averaged over directions and over each element's atoms. What remains at 0 K is zero-point motion.

#### The strongest X-ray line, worked through

For 2 0 0, d = 9.4187 Å, so 2θ = 9.38° and sin θ/λ = 0.0531 per Å. Each element's sum is over its atoms in the calculated cell of 34, and holds their phases and thermal factors.

| Element | f (electrons) | Sum, real part | Imaginary part |
| --- | --- | --- | --- |
| H | 0.96 | 8.290 | −3.874 |
| Al | 12.38 | 3.984 | −3.078 |
| Cs | 53.38 | −0.969 | 0.882 |
| Hg | 78.77 | −1.902 | −0.088 |

Adding f times each sum gives |F| = 144.3 electrons. The line's strength is |F|² times the number of equivalent reflections, 2, times the Lorentz and polarisation factor (1 + cos²2θ)/(sin²θ·cos θ) = 296.0. Neutrons have the same form without the factor 1 + cos²2θ.

#### Lines

From 2θ = 3.1° to 70°, 101 distinct reflections reach 1% of the strongest for X-rays or for neutrons. Reflections that overlap are listed apart.

| h k l | d (Å) | 2θ (°) | Equivalents | X-ray F (electrons) | X-ray strength (strongest = 100) | Neutron F (fm) | Neutron strength (strongest = 100) |
| --- | --- | --- | --- | --- | --- | --- | --- |
| 2 0 0 | 9.4187 | 9.38 | 2 | 144.3 | 100.0 | 47.3 | 100.0 |
| 0 0 1 | 7.7920 | 11.35 | 2 | 117.8 | 45.4 | 31.5 | 30.6 |
| 2 0 −1 | 6.5857 | 13.43 | 2 | 35.4 | 2.9 | 10.9 | 2.6 |
| 2 0 1 | 5.5531 | 15.95 | 2 | 132.0 | 28.5 | 36.2 | 20.5 |
| 1 1 0 | 5.5399 | 15.99 | 4 | 23.0 | 1.7 | 3.6 | 0.4 |
| 4 0 0 | 4.7093 | 18.83 | 2 | 127.1 | 18.8 | 30.7 | 10.7 |
| 1 1 −1 | 4.6276 | 19.16 | 4 | 36.3 | 3.0 | 11.2 | 2.8 |
| 1 1 1 | 4.4104 | 20.12 | 4 | 68.9 | 9.6 | 15.7 | 4.9 |
| 4 0 −1 | 4.3774 | 20.27 | 2 | 50.8 | 2.6 | 9.3 | 0.8 |
| 3 1 0 | 4.2582 | 20.84 | 4 | 82.3 | 12.8 | 16.3 | 4.9 |
| 3 1 −1 | 3.9351 | 22.58 | 4 | 88.9 | 12.6 | 17.4 | 4.8 |
| 0 0 2 | 3.8960 | 22.81 | 2 | 94.4 | 7.0 | 21.0 | 3.4 |
| 2 0 −2 | 3.8410 | 23.14 | 2 | 79.1 | 4.8 | 18.0 | 2.4 |
| 4 0 1 | 3.7547 | 23.68 | 2 | 74.0 | 4.0 | 21.3 | 3.3 |
| 3 1 1 | 3.5655 | 24.95 | 4 | 70.0 | 6.3 | 20.2 | 5.4 |
| 2 0 2 | 3.3996 | 26.19 | 2 | 247.5 | 35.9 | 30.8 | 5.7 |
| 4 0 −2 | 3.2928 | 27.06 | 2 | 106.9 | 6.2 | 19.9 | 2.2 |
| 1 1 −2 | 3.2660 | 27.28 | 4 | 126.9 | 17.3 | 27.9 | 8.6 |
| 5 1 0 | 3.1581 | 28.23 | 4 | 126.5 | 16.0 | 26.5 | 7.3 |
| 6 0 0 | 3.1396 | 28.41 | 2 | 147.3 | 10.7 | 30.0 | 4.6 |
| 1 1 2 | 3.1132 | 28.65 | 4 | 48.7 | 2.3 | 12.3 | 1.5 |
| 6 0 −1 | 3.1029 | 28.75 | 2 | 56.4 | 1.5 | 13.1 | 0.9 |
| 5 1 −1 | 3.0860 | 28.91 | 4 | 204.5 | 39.7 | 37.9 | 14.2 |
| 3 1 −2 | 3.0578 | 29.18 | 4 | 164.9 | 25.3 | 31.7 | 9.8 |
| 0 2 0 | 2.8987 | 30.82 | 2 | 266.2 | 29.3 | 26.9 | 3.2 |
| 4 0 2 | 2.7766 | 32.21 | 2 | 109.5 | 4.5 | 16.4 | 1.1 |
| 2 2 0 | 2.7700 | 32.29 | 4 | 118.5 | 10.5 | 17.1 | 2.4 |
| 3 1 2 | 2.7205 | 32.90 | 4 | 58.5 | 2.5 | 5.2 | 0.2 |
| 0 2 1 | 2.7165 | 32.95 | 4 | 94.9 | 6.5 | 24.6 | 4.7 |
| 6 0 −2 | 2.6801 | 33.41 | 2 | 100.3 | 3.5 | 29.5 | 3.3 |
| 5 1 −2 | 2.6473 | 33.83 | 4 | 118.9 | 9.6 | 17.0 | 2.1 |
| 2 2 1 | 2.5691 | 34.90 | 4 | 107.6 | 7.3 | 25.0 | 4.4 |
| 4 2 0 | 2.4679 | 36.38 | 4 | 99.2 | 5.7 | 28.2 | 5.1 |
| 7 1 0 | 2.4403 | 36.80 | 4 | 94.7 | 5.0 | 14.4 | 1.3 |
| 7 1 −1 | 2.4399 | 36.81 | 4 | 91.9 | 4.8 | 43.3 | 11.8 |
| 4 2 −1 | 2.4164 | 37.18 | 4 | 43.3 | 1.0 | 6.9 | 0.3 |
| 1 1 −3 | 2.3991 | 37.46 | 4 | 79.3 | 3.4 | 9.4 | 0.5 |
| 8 0 0 | 2.3547 | 38.19 | 2 | 144.5 | 5.4 | 9.3 | 0.3 |
| 3 1 −3 | 2.3424 | 38.40 | 4 | 171.3 | 15.1 | 38.0 | 8.5 |
| 0 2 2 | 2.3253 | 38.69 | 4 | 75.5 | 2.9 | 18.8 | 2.0 |
| 2 2 −2 | 2.3138 | 38.89 | 4 | 61.5 | 1.9 | 13.2 | 1.0 |
| 5 1 2 | 2.2966 | 39.20 | 4 | 77.3 | 2.9 | 7.3 | 0.3 |
| 4 2 1 | 2.2938 | 39.25 | 4 | 59.9 | 1.8 | 18.9 | 2.0 |
| 6 0 2 | 2.2620 | 39.82 | 2 | 101.0 | 2.4 | 23.7 | 1.5 |
| 7 1 1 | 2.2316 | 40.39 | 4 | 126.4 | 7.3 | 36.3 | 7.0 |
| 7 1 −2 | 2.2306 | 40.40 | 4 | 74.9 | 2.6 | 7.9 | 0.3 |
| 2 2 2 | 2.2052 | 40.89 | 4 | 192.8 | 16.6 | 75.4 | 29.7 |
| 6 0 −3 | 2.1952 | 41.08 | 2 | 84.6 | 1.6 | 17.1 | 0.8 |
| 4 2 −2 | 2.1756 | 41.47 | 4 | 88.2 | 3.4 | 15.9 | 1.3 |
| 5 1 −3 | 2.1652 | 41.68 | 4 | 67.5 | 1.9 | 41.6 | 8.7 |
| 6 2 0 | 2.1291 | 42.42 | 4 | 120.1 | 5.9 | 16.2 | 1.3 |
| 6 2 −1 | 2.1177 | 42.66 | 4 | 47.3 | 0.9 | 15.1 | 1.1 |
| 3 1 3 | 2.1105 | 42.81 | 4 | 38.1 | 0.6 | 28.3 | 3.8 |
| 4 2 2 | 2.0045 | 45.20 | 4 | 88.5 | 2.8 | 52.5 | 12.1 |
| 9 1 −1 | 1.9862 | 45.64 | 4 | 73.2 | 1.9 | 28.8 | 3.6 |
| 2 0 −4 | 1.9762 | 45.88 | 2 | 47.1 | 0.4 | 51.0 | 5.5 |
| 6 2 −2 | 1.9675 | 46.10 | 4 | 76.0 | 2.0 | 72.0 | 22.0 |
| 7 1 2 | 1.9366 | 46.88 | 4 | 73.6 | 1.8 | 12.5 | 0.6 |
| 7 1 −3 | 1.9356 | 46.90 | 4 | 51.0 | 0.9 | 28.4 | 3.3 |
| 4 0 −4 | 1.9205 | 47.29 | 2 | 72.2 | 0.8 | 38.8 | 3.0 |
| 8 0 −3 | 1.9161 | 47.41 | 2 | 112.2 | 2.0 | 20.2 | 0.8 |
| 9 1 −2 | 1.8838 | 48.27 | 4 | 118.5 | 4.3 | 26.9 | 2.8 |
| 10 0 0 | 1.8837 | 48.27 | 2 | 29.3 | 0.1 | 53.6 | 5.6 |
| 5 1 3 | 1.8775 | 48.44 | 4 | 56.7 | 1.0 | 47.5 | 8.8 |
| 8 0 2 | 1.8774 | 48.45 | 2 | 98.9 | 1.5 | 20.7 | 0.8 |
| 1 3 −1 | 1.8741 | 48.54 | 4 | 26.7 | 0.2 | 21.1 | 1.7 |
| 1 1 −4 | 1.8677 | 48.72 | 4 | 110.5 | 3.7 | 22.0 | 1.9 |
| 1 3 1 | 1.8586 | 48.97 | 4 | 43.5 | 0.6 | 40.3 | 6.2 |
| 3 1 −4 | 1.8553 | 49.06 | 4 | 68.2 | 1.4 | 13.2 | 0.7 |
| 8 2 0 | 1.8271 | 49.87 | 4 | 114.1 | 3.7 | 29.9 | 3.3 |
| 1 1 4 | 1.8091 | 50.40 | 4 | 104.6 | 3.0 | 20.9 | 1.6 |
| 6 0 −4 | 1.7997 | 50.68 | 2 | 55.2 | 0.4 | 26.7 | 1.3 |
| 6 2 2 | 1.7827 | 51.20 | 4 | 81.6 | 1.8 | 39.5 | 5.5 |
| 6 2 −3 | 1.7499 | 52.23 | 4 | 68.3 | 1.2 | 18.0 | 1.1 |
| 8 2 −2 | 1.7463 | 52.35 | 4 | 21.5 | 0.1 | 45.1 | 7.0 |
| 1 3 −2 | 1.7362 | 52.68 | 4 | 81.7 | 1.7 | 16.6 | 0.9 |
| 5 3 0 | 1.7190 | 53.24 | 4 | 83.2 | 1.7 | 17.0 | 1.0 |
| 9 1 −3 | 1.7073 | 53.64 | 4 | 110.7 | 3.0 | 17.1 | 1.0 |
| 5 3 −1 | 1.7072 | 53.64 | 4 | 142.1 | 4.9 | 23.3 | 1.8 |
| 3 3 −2 | 1.7025 | 53.80 | 4 | 109.6 | 2.9 | 21.1 | 1.5 |
| 4 0 4 | 1.6998 | 53.89 | 2 | 126.1 | 1.9 | 16.4 | 0.4 |
| 11 1 −1 | 1.6631 | 55.18 | 4 | 126.6 | 3.6 | 31.0 | 3.0 |
| 7 1 −4 | 1.6534 | 55.53 | 4 | 87.8 | 1.7 | 19.9 | 1.2 |
| 11 1 0 | 1.6421 | 55.95 | 4 | 81.7 | 1.5 | 15.4 | 0.7 |
| 5 3 −2 | 1.6206 | 56.76 | 4 | 79.2 | 1.3 | 15.9 | 0.8 |
| 11 1 −2 | 1.6113 | 57.12 | 4 | 97.5 | 2.0 | 20.4 | 1.2 |
| 8 2 −3 | 1.5983 | 57.63 | 4 | 92.9 | 1.8 | 16.1 | 0.8 |
| 10 0 2 | 1.5920 | 57.87 | 2 | 103.0 | 1.1 | 9.3 | 0.1 |
| 8 2 2 | 1.5753 | 58.55 | 4 | 82.4 | 1.3 | 15.7 | 0.7 |
| 12 0 0 | 1.5698 | 58.77 | 2 | 20.2 | 0.0 | 31.6 | 1.4 |
| 3 3 −3 | 1.5425 | 59.92 | 4 | 123.6 | 2.9 | 16.5 | 0.7 |
| 1 3 3 | 1.5321 | 60.37 | 4 | 24.3 | 0.1 | 20.8 | 1.2 |
| 1 1 −5 | 1.5205 | 60.88 | 4 | 105.1 | 2.0 | 11.2 | 0.3 |
| 7 3 1 | 1.5092 | 61.38 | 4 | 91.3 | 1.5 | 27.6 | 2.0 |
| 11 1 −3 | 1.5046 | 61.59 | 4 | 80.6 | 1.1 | 22.5 | 1.3 |
| 4 2 4 | 1.4660 | 63.40 | 4 | 104.9 | 1.8 | 43.4 | 4.8 |
| 0 4 0 | 1.4493 | 64.21 | 2 | 157.0 | 2.0 | 0.6 | 0.0 |
| 2 4 0 | 1.4323 | 65.07 | 4 | 58.0 | 0.5 | 22.3 | 1.2 |
| 13 1 −1 | 1.4254 | 65.42 | 4 | 92.4 | 1.3 | 5.9 | 0.1 |
| 10 2 2 | 1.3950 | 67.03 | 4 | 85.2 | 1.1 | 22.6 | 1.2 |
| 9 3 −2 | 1.3868 | 67.49 | 4 | 84.3 | 1.0 | 16.3 | 0.6 |

### Limits

As a test, six supercells were drawn from the harmonic phonons' own distribution of displacements, with zero-point motion. This is the rms force that the harmonic constants miss in them, as a share of the whole, at the first of 100, 300 and 600 K where it passes 40%. The test's supercell is smaller than the phonons', and has harmonic constants of its own. A large share need not shift an element's mean frequency much.

| T (K) | All atoms of S21 | H | Al | Cs | Hg |
| --- | --- | --- | --- | --- | --- |
| 100 | 70% | 76% | 41% | 45% | 46% |

Texture, absorption, anomalous scattering and diffuse scattering are left out. The peaks' angles have no error bar, since the learned potential's relaxed structure is too far from DFT's for their lines to be compared. No thermal expansion could be calculated for S21, so its cell is the static one, and a warm sample's lines would shift. Neutrons are strongly absorbed by natural Hg, and that absorption is left out. For these phonons DFT's structure of S21 was relaxed afresh in the learned potential, which changed it by 4.0% in volume and up to 0.35 Å in an atom's place. Only the thermal motion and expansion come from the result, which can differ from the search's structure too. With the force constants interpolated between the supercell's own wave vectors, S21 has imaginary modes down to 0.40i THz, which are left out of any sum that meets them. At q = (1, 0, 0) in the conventional cell's reciprocal axes, interpolation gives 0.40i THz, and a supercell that holds that wave vector gives 0.25 THz. So that mode is an artefact of the interpolation. False softness tends to overstate the atoms' thermal motion, and makes other values that hang on the lowest modes less sure. In S21 70% of the rms force at 100 K isn't harmonic, so its values at that temperature and above are rough. No separate long-range electric term is added to the phonons, so the splitting of longitudinal from transverse optical modes is missing at Γ and rough near it. Ordinary hydrogen gives neutrons a large incoherent background, and the deuteride's strengths would differ.



Further known sources of error: the form of the fit or interpolation; the mesh of k-points or wave vectors.

## Local structure and the atoms' vibrations of polymorph S21

The phonons here are calculated in the learned interatomic potential that was used for the structure search.

Total scattering and X-ray absorption fine structure see distances between atoms, blurred by vibration. Neighbours tend to move together, so the blur is less than their separate motions would give. For two atoms joined by the unit vector d, the mean square relative displacement is σ² = d·U₁·d + d·U₂·d − 2⟨(d·u₁)(d·u₂)⟩, where U is an atom's own mean square displacement and the last term is summed over all the phonons with their phases.

### Polymorph S21

The phonons are the learned potential's, from a supercell of 2890 atoms and a mesh of 10×8×6 wave vectors. Distances are those of its static structure, with no thermal expansion.

#### Near contacts

Each row is a set of contacts that symmetry makes equal, in the first shell of its two elements. Two elements are listed if their shortest distance is within 1.25 times the larger of their nearest-neighbour distances. A shell ends at the widest gap in their distances that begins within 1.35 times the shortest. σ² is in Å². The last column is the share of the two atoms' separate motion at 300 K that their moving together removes.

| Pair | Length (Å) | In the primitive cell | σ² at 20 K | σ² at 100 K | σ² at 200 K | σ² at 300 K | σ² at 450 K | σ² at 600 K | Correlation |
| --- | --- | --- | --- | --- | --- | --- | --- | --- | --- |
| H–H | 0.747 | 1 | 0.0077 | 0.0077 | 0.0077 | 0.0077 | 0.0077 | 0.0077 | 98% |
| H–H | 0.749 | 1 | 0.0078 | 0.0078 | 0.0078 | 0.0078 | 0.0078 | 0.0078 | 97% |
| Al–H | 1.633 | 1 | 0.0104 | 0.0104 | 0.0104 | 0.0104 | 0.0106 | 0.0109 | 83% |
| Al–H | 1.645 | 1 | 0.0108 | 0.0108 | 0.0108 | 0.0108 | 0.0110 | 0.0113 | 84% |
| Al–H | 1.647 | 1 | 0.0109 | 0.0109 | 0.0109 | 0.0110 | 0.0112 | 0.0117 | 81% |
| Al–H | 1.659 | 1 | 0.0111 | 0.0111 | 0.0112 | 0.0112 | 0.0114 | 0.0118 | 83% |
| Al–H | 1.687 | 2 | 0.0111 | 0.0111 | 0.0112 | 0.0115 | 0.0120 | 0.0128 | 67% |
| Al–H | 1.695 | 2 | 0.0112 | 0.0112 | 0.0114 | 0.0116 | 0.0122 | 0.0130 | 67% |
| Al–H | 1.696 | 2 | 0.0113 | 0.0113 | 0.0115 | 0.0117 | 0.0123 | 0.0131 | 67% |
| Al–H | 1.705 | 2 | 0.0116 | 0.0116 | 0.0118 | 0.0121 | 0.0128 | 0.0138 | 66% |
| Al–H | 1.717 | 1 | 0.0117 | 0.0117 | 0.0120 | 0.0124 | 0.0132 | 0.0143 | 80% |
| Al–H | 1.717 | 1 | 0.0116 | 0.0116 | 0.0119 | 0.0122 | 0.0130 | 0.0141 | 69% |
| Al–H | 1.722 | 1 | 0.0118 | 0.0119 | 0.0122 | 0.0126 | 0.0134 | 0.0146 | 80% |
| Al–H | 1.724 | 2 | 0.0117 | 0.0118 | 0.0120 | 0.0124 | 0.0132 | 0.0143 | 57% |
| Al–H | 1.725 | 1 | 0.0120 | 0.0121 | 0.0123 | 0.0126 | 0.0134 | 0.0146 | 67% |
| Al–H | 1.727 | 2 | 0.0116 | 0.0116 | 0.0119 | 0.0123 | 0.0131 | 0.0142 | 58% |
| Al–H | 1.729 | 2 | 0.0116 | 0.0116 | 0.0119 | 0.0122 | 0.0130 | 0.0140 | 56% |
| Al–H | 1.729 | 1 | 0.0124 | 0.0124 | 0.0126 | 0.0128 | 0.0135 | 0.0144 | 66% |
| Al–H | 1.730 | 1 | 0.0125 | 0.0125 | 0.0127 | 0.0130 | 0.0136 | 0.0146 | 78% |
| Al–H | 1.737 | 1 | 0.0122 | 0.0123 | 0.0126 | 0.0131 | 0.0142 | 0.0155 | 78% |
| Al–H | 1.737 | 2 | 0.0118 | 0.0119 | 0.0121 | 0.0125 | 0.0133 | 0.0144 | 56% |
| Al–H | 1.739 | 1 | 0.0130 | 0.0131 | 0.0132 | 0.0135 | 0.0142 | 0.0153 | 80% |
| Al–H | 1.742 | 1 | 0.0124 | 0.0125 | 0.0128 | 0.0133 | 0.0142 | 0.0156 | 66% |
| Al–H | 1.743 | 1 | 0.0124 | 0.0125 | 0.0128 | 0.0132 | 0.0142 | 0.0155 | 67% |
| Al–H | 1.744 | 1 | 0.0128 | 0.0129 | 0.0131 | 0.0134 | 0.0141 | 0.0152 | 65% |
| Al–H | 1.744 | 1 | 0.0129 | 0.0129 | 0.0131 | 0.0134 | 0.0142 | 0.0153 | 65% |
| Al–H | 1.750 | 1 | 0.0128 | 0.0128 | 0.0132 | 0.0137 | 0.0149 | 0.0165 | 78% |
| Al–H | 1.763 | 1 | 0.0137 | 0.0138 | 0.0140 | 0.0143 | 0.0152 | 0.0166 | 76% |
| Al–H | 1.770 | 1 | 0.0142 | 0.0142 | 0.0144 | 0.0148 | 0.0159 | 0.0174 | 78% |
| Al–H | 1.779 | 1 | 0.0139 | 0.0140 | 0.0142 | 0.0146 | 0.0155 | 0.0169 | 63% |
| Cs–H | 2.734 | 1 | 0.0199 | 0.0214 | 0.0240 | 0.0273 | 0.0333 | 0.0402 | 66% |
| Cs–H | 2.854 | 2 | 0.0191 | 0.0214 | 0.0255 | 0.0301 | 0.0378 | 0.0463 | 55% |
| Cs–H | 2.859 | 1 | 0.0150 | 0.0180 | 0.0231 | 0.0285 | 0.0370 | 0.0458 | 59% |
| Cs–H | 2.932 | 2 | 0.0199 | 0.0244 | 0.0314 | 0.0390 | 0.0512 | 0.0641 | 51% |
| Cs–H | 2.943 | 1 | 0.0257 | 0.0290 | 0.0347 | 0.0418 | 0.0541 | 0.0677 | 55% |
| Cs–H | 3.005 | 1 | 0.0166 | 0.0211 | 0.0284 | 0.0359 | 0.0477 | 0.0599 | 53% |
| Cs–H | 3.155 | 2 | 0.0298 | 0.0375 | 0.0496 | 0.0634 | 0.0863 | 0.1104 | 23% |
| Cs–H | 3.172 | 1 | 0.0492 | 0.0546 | 0.0693 | 0.0896 | 0.1241 | 0.1604 | 45% |
| Cs–H | 3.195 | 2 | 0.0308 | 0.0417 | 0.0580 | 0.0760 | 0.1052 | 0.1357 | 23% |
| Cs–H | 3.312 | 2 | 0.0625 | 0.0765 | 0.1135 | 0.1566 | 0.2252 | 0.2955 | 32% |
| Cs–H | 3.320 | 1 | 0.0507 | 0.0566 | 0.0733 | 0.0959 | 0.1337 | 0.1734 | 42% |
| Cs–H | 3.389 | 2 | 0.0637 | 0.0705 | 0.0953 | 0.1278 | 0.1810 | 0.2363 | 28% |
| Hg–H | 2.342 | 1 | 0.0192 | 0.0228 | 0.0282 | 0.0342 | 0.0441 | 0.0548 | 52% |

Where a shell is narrow, a measurement sees its thermal σ² and the static variance of its lengths added together. By kind, and split at any gap of over 0.2 Å, these are:

| Pair | Contacts in the primitive cell | Mean length (Å) | Static variance (Å²) | Thermal σ² at 20 K (Å²) | At 300 K | Range of lengths (Å) | Range of σ² at 300 K |
| --- | --- | --- | --- | --- | --- | --- | --- |
| H–H | 2 | 0.748 | 0.0000 | 0.0078 | 0.0078 | 0.747 to 0.749 | 0.0077 to 0.0078 |
| Al–H | 36 | 1.718 | 0.0011 | 0.0119 | 0.0125 | 1.633 to 1.779 | 0.0104 to 0.0148 |
| Cs–H | 18 | 3.095 | 0.0410 | 0.0349 | 0.0725 | 2.734 to 3.389 | 0.0273 to 0.1566 |
| Hg–H | 1 | 2.342 | 0.0000 | 0.0192 | 0.0342 | 2.342 to 2.342 | 0.0342 to 0.0342 |

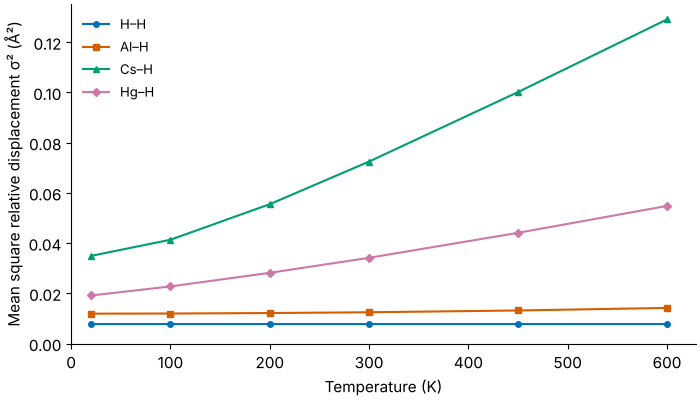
The mean σ² of each kind of near contact in S21. A stiff bond has a small value that rises slowly.

#### Pair distribution

Every pair within 13.5 Å adds a Gaussian of variance σ² at its distance. With ρᵢⱼ(r) the pairs of two elements per Å and per atom, each counted from both of its atoms, ρ the atoms per Å³ and w an element's weight, G(r) = Σ wᵢ·wⱼ·ρᵢⱼ(r)/(⟨w⟩²·r) − 4πr·ρ. Here ρ = 1/13.208. For X-rays w is taken as the atomic number. At 300 K, in 1/Å²:

| r (Å) | X-rays |
| --- | --- |
| 1.20 | −1.14 |
| 1.30 | −1.24 |
| 1.40 | −1.32 |
| 1.50 | −1.34 |
| 1.60 | −1.22 |
| 1.70 | −1.16 |
| 1.80 | −1.37 |
| 1.90 | −1.68 |
| 2.00 | −1.87 |
| 2.10 | −1.97 |
| 2.20 | −2.04 |
| 2.30 | −2.11 |
| 2.40 | −2.18 |
| 2.50 | −2.21 |
| 2.60 | −1.99 |
| 2.70 | −1.74 |
| 2.80 | −1.64 |
| 2.90 | −1.03 |
| 3.00 | −0.03 |
| 3.10 | 1.47 |
| 3.20 | 2.40 |
| 3.30 | 1.85 |
| 3.40 | 1.50 |
| 3.50 | 2.08 |
| 3.60 | 3.30 |
| 3.70 | 4.43 |
| 3.80 | 4.60 |
| 3.90 | 3.58 |
| 4.00 | 2.04 |
| 4.10 | 0.70 |
| 4.20 | −0.23 |
| 4.30 | −0.87 |
| 4.40 | −1.28 |
| 4.50 | −1.51 |
| 4.60 | −1.52 |
| 4.70 | −1.18 |
| 4.80 | −0.72 |
| 4.90 | −0.65 |
| 5.00 | −0.96 |
| 5.10 | −1.22 |
| 5.20 | −1.32 |
| 5.30 | −1.30 |
| 5.40 | −1.12 |
| 5.50 | −0.75 |
| 5.60 | −0.23 |
| 5.70 | 0.25 |
| 5.80 | 0.28 |
| 5.90 | −0.27 |
| 6.00 | −1.08 |
| 6.10 | −1.82 |
| 6.20 | −2.26 |
| 6.30 | −2.28 |
| 6.40 | −1.96 |
| 6.50 | −1.29 |
| 6.60 | −0.34 |
| 6.70 | 0.60 |
| 6.80 | 1.33 |
| 6.90 | 1.73 |
| 7.00 | 1.76 |
| 7.10 | 1.59 |
| 7.20 | 1.49 |
| 7.30 | 1.61 |
| 7.40 | 1.90 |
| 7.50 | 2.12 |
| 7.60 | 1.98 |
| 7.70 | 1.41 |
| 7.80 | 0.56 |
| 7.90 | −0.45 |
| 8.00 | −1.44 |

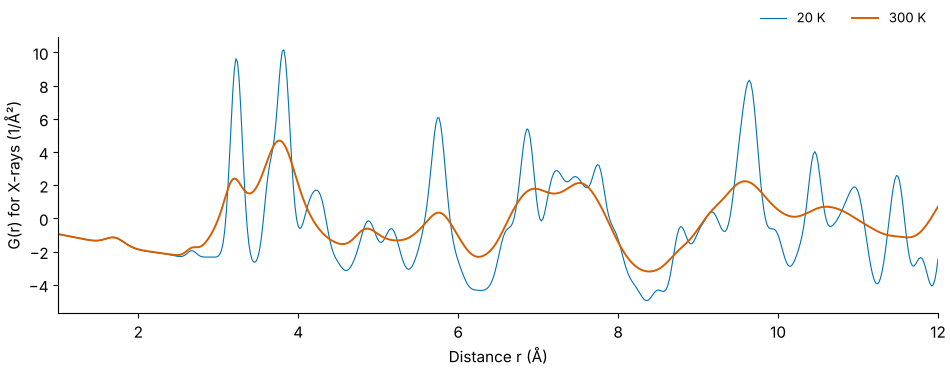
The reduced pair distribution function of S21 at 20 and 300 K, weighted for X-rays. The peaks' widths come from harmonic vibration alone, with no instrument's blur.

#### Kinetic energies and isotopes

An atom's kinetic energy K is half of its share of every mode's energy, and its mean force constant is its mass times its mean square angular frequency. K exceeds the classical 3kT/2 by an amount that, when hot, goes as the force constant over the mass, so among one element's sites the stiffest draws the heavy isotopes most. Modes too soft to count elsewhere are given their classical energy here. For a nominal isotope one unit heavier than the element's mean mass m, whether or not it has one, ln β = (K/kT − 3/2)/(m + 1), to first order in the mass. For the first site below at 300 K that is (111.421/25.852 − 1.5)/(1.01 + 1) = 1399.38×10⁻³. Between two phases at equilibrium the difference of their 1000 ln β is the vibrational part of the fractionation, per thousand. In the heaviest elements the nucleus's size matters more.

| Element | Atoms | Nearest neighbour (Å) | K at 20 K (meV) | K at 300 K | K at 600 K | Force constant (N/m) | 1000 ln β at 300 K | At 600 K |
| --- | --- | --- | --- | --- | --- | --- | --- | --- |
| H | 1 | 1.744 | 109.509 | 111.421 | 125.605 | 89 | 1399.38 | 462.80 |
| H | 1 | 0.749 | 89.014 | 104.635 | 134.072 | 186 | 1268.66 | 544.36 |
| H | 1 | 1.647 | 94.477 | 98.171 | 116.806 | 74 | 1144.13 | 378.05 |
| H | 1 | 1.645 | 90.795 | 95.141 | 114.892 | 71 | 1085.76 | 359.61 |
| H | 2 | 1.705 | 106.863 | 109.614 | 125.466 | 92 | 1364.58 | 461.47 |
| H | 1 | 1.743 | 100.238 | 103.414 | 120.590 | 82 | 1245.14 | 414.50 |
| H | 2 | 1.695 | 109.634 | 112.186 | 127.441 | 96 | 1414.13 | 480.48 |
| H | 1 | 1.737 | 101.372 | 104.502 | 121.501 | 84 | 1266.09 | 423.27 |
| H | 1 | 1.730 | 109.950 | 111.879 | 126.015 | 90 | 1408.20 | 466.75 |
| H | 1 | 0.749 | 91.902 | 106.141 | 134.960 | 188 | 1297.67 | 552.91 |
| H | 1 | 1.744 | 108.350 | 110.314 | 124.703 | 87 | 1378.06 | 454.11 |
| H | 2 | 0.747 | 83.862 | 102.607 | 133.350 | 188 | 1229.60 | 537.41 |
| H | 2 | 1.696 | 108.085 | 110.771 | 126.359 | 94 | 1386.86 | 470.07 |
| H | 1 | 1.633 | 93.510 | 97.633 | 116.868 | 75 | 1133.78 | 378.64 |
| H | 1 | 1.659 | 88.584 | 93.101 | 113.238 | 67 | 1046.46 | 343.68 |
| H | 1 | 1.722 | 103.908 | 106.897 | 123.456 | 88 | 1312.24 | 442.11 |
| H | 2 | 1.687 | 107.433 | 110.336 | 126.314 | 95 | 1378.49 | 469.63 |
| H | 1 | 1.717 | 104.117 | 107.252 | 123.994 | 90 | 1319.06 | 447.29 |
| H | 1 | 1.729 | 112.110 | 114.092 | 127.927 | 95 | 1450.83 | 485.17 |
| Al | 1 | 1.647 | 28.492 | 47.818 | 82.785 | 244 | 12.50 | 3.61 |
| Al | 1 | 1.645 | 27.970 | 47.763 | 82.780 | 244 | 12.42 | 3.61 |
| Al | 1 | 1.687 | 27.766 | 47.347 | 82.461 | 228 | 11.85 | 3.39 |
| Al | 1 | 1.659 | 27.763 | 47.664 | 82.711 | 240 | 12.28 | 3.56 |
| Al | 1 | 1.633 | 27.887 | 47.657 | 82.722 | 242 | 12.27 | 3.57 |
| Al | 1 | 1.695 | 28.684 | 47.729 | 82.697 | 239 | 12.37 | 3.55 |
| Cs | 1 | 2.854 | 5.371 | 39.060 | 77.699 | 30 | 0.08 | 0.02 |
| Cs | 1 | 2.734 | 4.976 | 39.022 | 77.681 | 27 | 0.07 | 0.02 |
| Hg | 1 | 2.342 | 3.848 | 38.886 | 77.610 | 17 | 0.02 | 0.01 |
| Hg | 1 | 2.824 | 3.628 | 38.862 | 77.598 | 13 | 0.02 | 0.00 |

### Limits

As a test, six supercells were drawn from the harmonic phonons' own distribution of displacements, with zero-point motion. This is the rms force that the harmonic constants miss in them, as a share of the whole, at the first of 100, 300 and 600 K where it passes 40%. The test's supercell is smaller than the phonons', and has harmonic constants of its own. A large share need not shift an element's mean frequency much.

| T (K) | All atoms of S21 | H | Al | Cs | Hg |
| --- | --- | --- | --- | --- | --- |
| 100 | 70% | 76% | 41% | 45% | 46% |

The motion is harmonic, so the peaks are symmetric. These values have no error bar of their own. For these phonons DFT's structure of S21 was relaxed afresh in the learned potential, which changed it by 4.0% in volume and up to 0.35 Å in an atom's place. The phonons are those of the result, which can differ from the search's structure too. With the force constants interpolated between the supercell's own wave vectors, S21 has imaginary modes down to 0.40i THz, which are left out of any sum that meets them. At q = (1, 0, 0) in the conventional cell's reciprocal axes, interpolation gives 0.40i THz, and a supercell that holds that wave vector gives 0.25 THz. So that mode is an artefact of the interpolation. False softness tends to overstate the atoms' thermal motion, and makes other values that hang on the lowest modes less sure. In S21 70% of the rms force at 100 K isn't harmonic, so its values at that temperature and above are rough. No separate long-range electric term is added to the phonons, so the splitting of longitudinal from transverse optical modes is missing at Γ and rough near it. The Cs–H shell has no clear end, as the next distance after 3.389 Å is 3.670 Å. A shell ends at the widest gap in its distances that begins within 1.35 times the shortest. For loose contacts a small change of structure can move that end far, so their counts and means can't be compared between polymorphs. The Hg–H contacts stop at 2.342 Å, and the next is at 2.824 Å. No G(r) is given for neutrons, since the mean scattering length that divides it is near zero or isn't tabulated. Hydrogen's ln β is rough, since it is first order in a mass that doubles.

## Optical properties of CsAl3HgH12 in polymorph S21

It is one ordered structure, in space group Cm.

#### Set-up

The cell has 34 atoms, and these vectors in Å, which fix the axes x, y and z and all fractional coordinates: a₁ = (5.7974, -0.0021, 0.0072); a₂ = (0.0009, 7.9026, 0.3381); a₃ = (2.8929, 1.2389, 9.4840). The ground state is that of r²SCAN+rVV10 in VASP, at 600 eV on a 3×2×2 mesh, with 100 valence electrons.

```
       N       E                     dE             d eps       ncg     rms          rms(c)
DAV:   1    -0.275628882422E+03   -0.27563E+03   -0.34460E+00  1528   0.101E+01    0.400E+00
DAV:   2    -0.275614043338E+03    0.14839E-01   -0.25976E-01  2128   0.301E+00    0.323E+00
DAV:   3    -0.275606780853E+03    0.72625E-02   -0.97457E-02  2048   0.209E+00    0.616E-01
DAV:   4    -0.275605412913E+03    0.13679E-02   -0.25805E-02  1952   0.116E+00    0.622E-01
DAV:   5    -0.275605649276E+03   -0.23636E-03   -0.18536E-03  2040   0.213E-01    0.239E-01
DAV:   6    -0.275605698259E+03   -0.48983E-04   -0.46513E-04  2120   0.165E-01    0.171E-01
DAV:   7    -0.275605795635E+03   -0.97376E-04   -0.92424E-05  1760   0.563E-02    0.304E-02
DAV:   8    -0.275605776736E+03    0.18899E-04   -0.25268E-05  1456   0.288E-02    0.179E-02
DAV:   9    -0.275605772964E+03    0.37718E-05   -0.57344E-06   944   0.126E-02
   1 F= -.27560577E+03 E0= -.27560577E+03  d E =-.332857E-11
```

Its density was then held while many empty bands were found on other meshes. ε₂ is the sum of the squared dipoles of all the vertical transitions at each energy, integrated by tetrahedra, and ε₁ follows from it by the Kramers–Kronig relation. This treats electrons and holes as independent, so it has no excitons, no local fields and no transitions that need a phonon. These are the optical run's main settings.

```
ENCUT = 600
NBANDS = 182
ISMEAR = -5
SIGMA = 0.03
METAGGA = R2SCAN
LUSE_VDW = True
BPARAM = 11.95
CPARAM = 0.0093
ICHARG = 11
LOPTICS = True
OMEGAMAX = 120
NEDOS = 12001
CSHIFT = 1e-06
```

#### Convergence

On the 6×4×4 mesh VASP's real part begins with the static tensor:

```
  frequency dependent      REAL DIELECTRIC FUNCTION (independent particle, no local field effects) density-density
     E(ev)        X           Y           Z          XY          YZ          ZX
    0.000000    4.628503    3.859147    3.823362   -0.001064    0.187718    0.000453
```

On the 8×6×5 mesh VASP's real part begins with the static tensor:

```
  frequency dependent      REAL DIELECTRIC FUNCTION (independent particle, no local field effects) density-density
     E(ev)        X           Y           Z          XY          YZ          ZX
    0.000000    4.632418    3.861388    3.824159   -0.001121    0.187753    0.000475
```

| Mesh | Distinct points | Bands | Complete to (eV) | Least direct gap (eV) | ε₁(0) along x | Along y | Along z | Mean |
| --- | --- | --- | --- | --- | --- | --- | --- | --- |
| 6×4×4 | 52 | 192 | 23.97 | 2.534 | 4.628 | 3.859 | 3.823 | 4.104 |
| 8×6×5 | 122 | 192 | 23.95 | 2.537 | 4.632 | 3.861 | 3.824 | 4.106 |

A run is complete up to its top band's lowest level, measured from the valence top. VASP rounds the number of bands up to suit its processors, so two meshes can have unlike numbers. The finer mesh is the one used from here on. As a check, the static limit was also summed directly from the dipoles at the mesh's points, as ε = 1 + (8π e²/V) Σ w r²/ΔE, where r² is the squared dipole as a mean over x, y and z, with e² = 14.400 eV Å, V = 431.91 Å³ and w each point's weight with its spins. That gives 4.119, against 4.106 from VASP. Up to 21 eV, where both runs are complete, this sum is 4.076 on the coarser mesh and 4.068 on the finer. The table shows how this sum and the oscillator strengths build up with the transitions' energy.

| Up to (eV) | ε₁(0) so far | Electrons' worth of strength |
| --- | --- | --- |
| 3 | 1.250 | 0.57 |
| 4 | 1.413 | 1.17 |
| 5 | 1.789 | 3.60 |
| 6 | 2.238 | 7.87 |
| 7 | 2.687 | 13.80 |
| 8 | 3.056 | 20.29 |
| 9 | 3.346 | 26.79 |
| 10 | 3.527 | 31.87 |
| 12 | 3.726 | 39.32 |
| 14 | 3.869 | 46.85 |
| 16 | 3.968 | 53.78 |
| 18 | 4.025 | 58.90 |
| 20 | 4.057 | 62.50 |
| 22 | 4.077 | 65.20 |
| 24 | 4.091 | 67.61 |
| 26 | 4.103 | 69.88 |
| 28 | 4.111 | 71.82 |
| 30 | 4.117 | 73.26 |
| all | 4.119 | 74.85 |

A complete set of bands would give about the cell's 100 electrons, so 25 are missing, all in transitions above 23.95 eV. One electron's strength at the energy ΔE adds (4π e² ħ²/mV)/ΔE² = 3.19 eV²/ΔE² to the static permittivity. So the permittivity here is too low, by at most 25 × 3.19/23.95² = 0.14, and by less as far as those transitions lie higher.

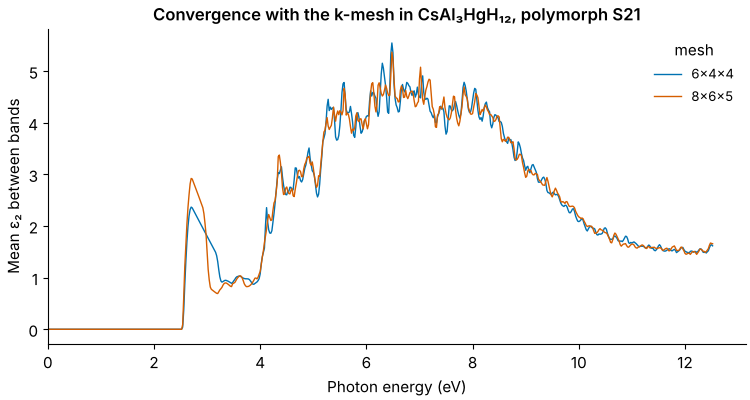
The mean ε₂ of transitions between bands on each k-mesh, as calculated, with no shift and no further smoothing.

#### The gap

The band edges were sought on the finer mesh and in a further run at the held density, at Γ and at the band edges' own points. These are VASP's levels in eV round the gap, where the edges and the least direct gap lie.

```
 k-point     2 :       0.0000    0.0000    0.3333
  band No.  band energies     occupation
     49       0.3511      2.00000
     50       0.9375      2.00000
     51       3.5754      0.00000
     52       4.2653      0.00000
 k-point     1 :       0.0000    0.5000    0.4000
  band No.  band energies     occupation
     49       0.1141      2.00000
     50       0.8775      2.00000
     51       3.4147      0.00000
     52       4.1347      0.00000
```

So r²SCAN+rVV10 has the valence top at (0, 0, 0.333) and the conduction bottom at (0, 0.5, 0.4), and its gap is 3.4147 − 0.9375 = 2.477 eV. The least direct gap is 2.537 eV, at (0, 0.5, 0.4).

A semilocal functional tends to make gaps too narrow, so the levels were calculated again in the hybrid HSE06. A gap needs fewer k-points than a spectrum does. It was run at 500 eV on a 3×2×2 mesh, with the band edges' own points added at no weight where the mesh lacks them. r²SCAN was run first with the same settings and no rVV10, to give the starting orbitals and a gap to compare with.

```
 k-point     5 :       0.0000    0.0000    0.5000
  band No.  band energies     occupation
     49       0.3355      2.00000
     50       0.9544      2.00000
     51       3.6090      0.00000
     52       4.3583      0.00000
 k-point     7 :       0.0000    0.5000    0.5000
  band No.  band energies     occupation
     49       0.1354      2.00000
     50       0.8933      2.00000
     51       3.4674      0.00000
     52       4.2387      0.00000
```

Its gap is 3.4674 − 0.9544 = 2.513 eV, and its least direct gap among these few points 2.574 eV. The hybrid then took these settings and cycles.

```
ENCUT = 500
NBANDS = 64
GGA = PE
LHFCALC = True
HFSCREEN = 0.20787
PRECFOCK = Fast
```

```
       N       E                     dE             d eps       ncg     rms          rms(c)
DAV:   1    -0.126852211594E+03   -0.12685E+03   -0.26865E+00  1440   0.756E+00    0.211E+01
DAV:   2    -0.126877736655E+03   -0.25525E-01   -0.16954E-01  2040   0.214E+00    0.190E+01
DAV:   3    -0.126872849702E+03    0.48870E-02   -0.90422E-03  1856   0.505E-01    0.152E+01
DAV:   4    -0.126870072245E+03    0.27775E-02   -0.26144E-03  1448   0.225E-01    0.116E+01
DAV:   5    -0.126868905008E+03    0.11672E-02   -0.14535E-03  1376   0.156E-01    0.883E+00
DAV:   6    -0.126868420889E+03    0.48412E-03   -0.61848E-04  1176   0.106E-01    0.665E+00
DAV:   7    -0.126868211122E+03    0.20977E-03   -0.27639E-04   888   0.915E-02
   1 F= -.12686821E+03 E0= -.12686821E+03  d E =-.367273E-79
```

These are its levels at every point that was run.

```
 k-point     1 :       0.0000    0.0000    0.0000
  band No.  band energies     occupation
     49       0.1012      2.00000
     50       0.9074      2.00000
     51       3.7916      0.00000
     52       4.3964      0.00000
 k-point     2 :       0.3333    0.0000    0.0000
  band No.  band energies     occupation
     49      -0.2842      2.00000
     50       0.2460      2.00000
     51       4.2698      0.00000
     52       4.8506      0.00000
 k-point     3 :       0.0000    0.5000    0.0000
  band No.  band energies     occupation
     49      -0.3362      2.00000
     50       0.8725      2.00000
     51       3.6125      0.00000
     52       4.1639      0.00000
 k-point     4 :       0.3333    0.5000    0.0000
  band No.  band energies     occupation
     49      -0.3482      2.00000
     50       0.0338      2.00000
     51       4.3868      0.00000
     52       4.7516      0.00000
 k-point     5 :       0.0000    0.0000    0.5000
  band No.  band energies     occupation
     49      -0.0180      2.00000
     50       0.9025      2.00000
     51       3.7087      0.00000
     52       4.5441      0.00000
 k-point     6 :       0.3333    0.0000    0.5000
  band No.  band energies     occupation
     49      -0.2206      2.00000
     50       0.2028      2.00000
     51       4.3192      0.00000
     52       4.8956      0.00000
 k-point     7 :       0.0000    0.5000    0.5000
  band No.  band energies     occupation
     49      -0.2339      2.00000
     50       0.8301      2.00000
     51       3.5670      0.00000
     52       4.4219      0.00000
 k-point     8 :       0.3333    0.5000    0.5000
  band No.  band energies     occupation
     49      -0.2699      2.00000
     50       0.0278      2.00000
     51       4.3996      0.00000
     52       4.6778      0.00000
 k-point     9 :       0.0000    0.0000    0.3333
  band No.  band energies     occupation
     49       0.0102      2.00000
     50       0.9041      2.00000
     51       3.7288      0.00000
     52       4.5132      0.00000
 k-point    10 :       0.0000   -0.3333    0.3333
  band No.  band energies     occupation
     49      -0.1839      2.00000
     50       0.8592      2.00000
     51       3.6115      0.00000
     52       4.3437      0.00000
```

The valence top lies at Γ and the conduction bottom at (0, 0.5, 0.5), so the gap is 3.5670 − 0.9074 = 2.660 eV. Among these points the least direct gap is 2.737 eV, at (0, 0.5, 0.5). At the same settings the hybrid thus changes the gap by +0.147 eV. Those settings, with no rVV10, a lower cutoff and fewer points, take the gap from r²SCAN+rVV10's 2.477 to 2.513 eV, which no error bar here covers. Against the gap of the spectrum's own bands, HSE06's lies 2.6596 − 2.4772 = 0.1824 eV higher. Moving all their empty levels up by that puts their least direct gap at 2.537 + 0.182 = 2.72 eV.

For an error bar both were run again on a 2×2×2 mesh. First r²SCAN, then HSE06:

```
 k-point     5 :       0.0000    0.0000    0.5000
  band No.  band energies     occupation
     49       0.3424      2.00000
     50       0.9515      2.00000
     51       3.6093      0.00000
     52       4.3568      0.00000
 k-point     7 :       0.0000    0.5000    0.5000
  band No.  band energies     occupation
     49       0.1423      2.00000
     50       0.8901      2.00000
     51       3.4681      0.00000
     52       4.2359      0.00000
```

```
 k-point     1 :       0.0000    0.0000    0.0000
  band No.  band energies     occupation
     49       0.1077      2.00000
     50       0.8804      2.00000
     51       3.8178      0.00000
     52       4.3962      0.00000
 k-point     7 :       0.0000    0.5000    0.5000
  band No.  band energies     occupation
     49      -0.2304      2.00000
     50       0.8039      2.00000
     51       3.5921      0.00000
     52       4.4201      0.00000
```

Here the gaps are 3.4681 − 0.9515 = 2.517 eV and 3.5921 − 0.8804 = 2.712 eV, so the hybrid's change is +0.195 eV. HSE06's gaps on the two meshes differ by |2.6596 − 2.7117| = 0.0521 eV.

Heavy atoms' orbitals make up part of the band edges, so r²SCAN was also run with spinors and spin–orbit coupling, self-consistently on a 2×2×2 mesh with the band edges' own points added. Without the coupling it gave edges that are already printed above. These are the edges with it, where each level holds one electron.

```
 k-point     5 :       0.0000    0.0000    0.5000
  band No.  band energies     occupation
     97       0.3401      1.00000
     98       0.3401      1.00000
     99       0.9433      1.00000
    100       0.9433      1.00000
    101       3.5114      0.00000
    102       3.5114      0.00000
    103       4.3129      0.00000
    104       4.3129      0.00000
 k-point     7 :       0.0000    0.5000    0.5000
  band No.  band energies     occupation
     97       0.1428      1.00000
     98       0.1428      1.00000
     99       0.8823      1.00000
    100       0.8823      1.00000
    101       3.3863      0.00000
    102       3.3863      0.00000
    103       4.1812      0.00000
    104       4.1812      0.00000
```

The gap goes from 3.4681 − 0.9515 = 2.517 eV to 3.3863 − 0.9433 = 2.443 eV, a change of -0.074 eV. Added to HSE06's gap, that gives 2.59 eV. The spectrum below leaves the coupling out.

#### Which transitions are allowed

A transition's oscillator strength along an axis is f = ΔE |r|² / (ħ²/2m), with r the dipole between its two states, read from VASP's file WAVEDER. It is added up over degenerate levels, for one spin. ħ²/2m is 3.810 eV Å². Here and below, physical constants are CODATA's. V1 is the highest filled band and C1 the lowest empty one. Here a transition counts as allowed if f reaches 0.05 along some axis, as forbidden if it stays under 0.001, and as weak in between. These are the lowest at the points of the further run, among those from at most the 11 highest filled bands to at most the 7 lowest empty ones, with r²SCAN+rVV10's own energies.

At (0, 0.5, 0.4):

| ΔE (eV) | From | To | r² along x, y, z (Å²) | f along x | f along y | f along z | Kind |
| --- | --- | --- | --- | --- | --- | --- | --- |
| 2.537 | V1 (Hg s 69% and H s 19%) | C1 (Hg p 78% and Cs d 11%) | 6.4664, 0.0000, 0.0000 | 4.3062 | 0.0000 | 0.0000 | allowed |
| 3.257 | V1 (Hg s 69% and H s 19%) | C2 (Hg p 55% and H s 13%) | 0.0000, 0.0501, 0.0074 | 0.0000 | 0.0428 | 0.0064 | weak |
| 3.301 | V2 (H s 78%) | C1 (Hg p 78% and Cs d 11%) | 0.5852, 0.0000, 0.0000 | 0.5070 | 0.0000 | 0.0000 | allowed |
| 3.472 | V3 (H s 79%) | C1 (Hg p 78% and Cs d 11%) | 0.2764, 0.0000, 0.0000 | 0.2519 | 0.0000 | 0.0000 | allowed |
| 3.700 | V1 (Hg s 69% and H s 19%) | C3 (Al s 45% and Cs s 14%) | 0.0000, 0.0263, 0.0108 | 0.0000 | 0.0255 | 0.0104 | weak |
| 4.021 | V2 (H s 78%) | C2 (Hg p 55% and H s 13%) | 0.0000, 0.0501, 0.0222 | 0.0000 | 0.0529 | 0.0234 | allowed |
| 4.130 | V4 (H s 59%, Hg s 14% and Al p 11%) | C1 (Hg p 78% and Cs d 11%) | 0.0311, 0.0000, 0.0000 | 0.0338 | 0.0000 | 0.0000 | weak |
| 4.152 | V1 (Hg s 69% and H s 19%) | C4 (Al s 46% and H s 13%) | 0.0000, 0.1012, 0.0259 | 0.0000 | 0.1103 | 0.0282 | allowed |
| 4.192 | V3 (H s 79%) | C2 (Hg p 55% and H s 13%) | 0.0000, 0.0001, 0.0577 | 0.0000 | 0.0001 | 0.0635 | allowed |
| 4.352 | V1 (Hg s 69% and H s 19%) | C5 (Cs d 70% and H s 12%) | 0.0161, 0.0000, 0.0000 | 0.0184 | 0.0000 | 0.0000 | weak |
| 4.361 | V5 (H s 74% and Al p 14%) | C1 (Hg p 78% and Cs d 11%) | 0.0002, 0.0000, 0.0000 | 0.0002 | 0.0000 | 0.0000 | forbidden |
| 4.463 | V2 (H s 78%) | C3 (Al s 45% and Cs s 14%) | 0.0000, 0.0470, 0.0262 | 0.0000 | 0.0551 | 0.0307 | allowed |

At (0, 0, 0.333):

| ΔE (eV) | From | To | r² along x, y, z (Å²) | f along x | f along y | f along z | Kind |
| --- | --- | --- | --- | --- | --- | --- | --- |
| 2.638 | V1 (Hg s 71% and H s 17%) | C1 (Hg p 82%) | 6.6177, 0.0000, 0.0000 | 4.5819 | 0.0000 | 0.0000 | allowed |
| 3.224 | V2 (H s 74%) | C1 (Hg p 82%) | 0.1981, 0.0000, 0.0000 | 0.1676 | 0.0000 | 0.0000 | allowed |
| 3.328 | V1 (Hg s 71% and H s 17%) | C2 (Hg p 53%, Al s 11% and H s 10%) | 0.0000, 0.2860, 0.0364 | 0.0000 | 0.2498 | 0.0318 | allowed |
| 3.659 | V1 (Hg s 71% and H s 17%) | C3 (Al s 35%, H s 14%, Hg p 13% and Al p 11%) | 0.0000, 0.1959, 0.0346 | 0.0000 | 0.1881 | 0.0332 | allowed |
| 3.825 | V3 (H s 78%) | C1 (Hg p 82%) | 0.0001, 0.0000, 0.0000 | 0.0001 | 0.0000 | 0.0000 | forbidden |
| 3.898 | V1 (Hg s 71% and H s 17%) | C4 (Al s 39%, H s 14%, Al p 13% and Hg p 13%) | 0.0000, 0.0105, 0.1191 | 0.0000 | 0.0107 | 0.1219 | allowed |
| 3.914 | V2 (H s 74%) | C2 (Hg p 53%, Al s 11% and H s 10%) | 0.0000, 0.0032, 0.1166 | 0.0000 | 0.0033 | 0.1197 | allowed |
| 4.026 | V4 (H s 67% and Hg s 10%) | C1 (Hg p 82%) | 0.5418, 0.0000, 0.0000 | 0.5725 | 0.0000 | 0.0000 | allowed |
| 4.105 | V5 (H s 78% and Al p 11%) | C1 (Hg p 82%) | 0.2311, 0.0000, 0.0000 | 0.2490 | 0.0000 | 0.0000 | allowed |
| 4.225 | V1 (Hg s 71% and H s 17%) | C5 (Al s 23%, Hg p 21%, H s 13%, Cs d 11% and Al p 10%) | 0.0000, 0.0767, 0.1708 | 0.0000 | 0.0850 | 0.1894 | allowed |
| 4.246 | V2 (H s 74%) | C3 (Al s 35%, H s 14%, Hg p 13% and Al p 11%) | 0.0000, 0.0965, 0.0301 | 0.0000 | 0.1076 | 0.0335 | allowed |
| 4.449 | V1 (Hg s 71% and H s 17%) | C6 (Cs d 66% and H p 13%) | 0.0383, 0.0000, 0.0000 | 0.0448 | 0.0000 | 0.0000 | weak |

At (0, -0.333, 0.333):

| ΔE (eV) | From | To | r² along x, y, z (Å²) | f along x | f along y | f along z | Kind |
| --- | --- | --- | --- | --- | --- | --- | --- |
| 2.556 | V1 (Hg s 70% and H s 18%) | C1 (Hg p 79%) | 6.4866, 0.0000, 0.0000 | 4.3524 | 0.0000 | 0.0000 | allowed |
| 3.215 | V1 (Hg s 70% and H s 18%) | C2 (Hg p 52% and Al s 15%) | 0.0000, 0.0264, 0.0107 | 0.0000 | 0.0222 | 0.0090 | weak |
| 3.280 | V2 (H s 77%) | C1 (Hg p 79%) | 0.3626, 0.0000, 0.0000 | 0.3122 | 0.0000 | 0.0000 | allowed |
| 3.466 | V3 (H s 82% and Hg s 10%) | C1 (Hg p 79%) | 0.3871, 0.0000, 0.0000 | 0.3521 | 0.0000 | 0.0000 | allowed |
| 3.708 | V1 (Hg s 70% and H s 18%) | C3 (Al s 39%, Hg p 12% and H s 10%) | 0.0000, 0.0119, 0.0022 | 0.0000 | 0.0116 | 0.0021 | weak |
| 3.938 | V2 (H s 77%) | C2 (Hg p 52% and Al s 15%) | 0.0000, 0.0860, 0.1474 | 0.0000 | 0.0889 | 0.1524 | allowed |
| 4.057 | V4 (H s 64%, Al p 12% and Hg s 11%) | C1 (Hg p 79%) | 0.0384, 0.0000, 0.0000 | 0.0409 | 0.0000 | 0.0000 | weak |
| 4.124 | V3 (H s 82% and Hg s 10%) | C2 (Hg p 52% and Al s 15%) | 0.0000, 0.1493, 0.0923 | 0.0000 | 0.1616 | 0.0999 | allowed |
| 4.169 | V1 (Hg s 70% and H s 18%) | C4 (Al s 34%, Hg p 14%, Cs d 12% and H s 11%) | 0.0000, 0.1898, 0.1293 | 0.0000 | 0.2076 | 0.1415 | allowed |
| 4.329 | V5 (H s 70% and Al p 14%) | C1 (Hg p 79%) | 0.1263, 0.0000, 0.0000 | 0.1435 | 0.0000 | 0.0000 | allowed |
| 4.432 | V2 (H s 77%) | C3 (Al s 39%, Hg p 12% and H s 10%) | 0.0000, 0.0621, 0.0251 | 0.0000 | 0.0722 | 0.0292 | allowed |
| 4.457 | V1 (Hg s 70% and H s 18%) | C5 (Cs d 66% and H s 12%) | 0.0777, 0.0001, 0.0000 | 0.0909 | 0.0001 | 0.0000 | allowed |

At Γ:

| ΔE (eV) | From | To | r² along x, y, z (Å²) | f along x | f along y | f along z | Kind |
| --- | --- | --- | --- | --- | --- | --- | --- |
| 2.715 | V1 (Hg s 76%) | C1 (Hg p 83%) | 6.6563, 0.0000, 0.0000 | 4.7431 | 0.0000 | 0.0000 | allowed |
| 3.186 | V2 (H s 84%) | C1 (Hg p 83%) | 0.2407, 0.0000, 0.0000 | 0.2013 | 0.0000 | 0.0000 | allowed |
| 3.278 | V1 (Hg s 76%) | C2 (Hg p 36% and Al s 31%) | 0.0000, 0.0301, 0.0342 | 0.0000 | 0.0259 | 0.0295 | weak |
| 3.371 | V1 (Hg s 76%) | C3 (Hg p 29%, Al s 19%, Cs d 18% and H s 11%) | 0.0000, 0.4569, 0.2349 | 0.0000 | 0.4043 | 0.2079 | allowed |
| 3.749 | V2 (H s 84%) | C2 (Hg p 36% and Al s 31%) | 0.0000, 0.0007, 0.0309 | 0.0000 | 0.0007 | 0.0304 | weak |
| 3.764 | V1 (Hg s 76%) | C4 (Al s 30%, Hg p 16%, H s 13% and Al p 12%) | 0.0000, 0.0501, 0.1363 | 0.0000 | 0.0495 | 0.1347 | allowed |
| 3.843 | V2 (H s 84%) | C3 (Hg p 29%, Al s 19%, Cs d 18% and H s 11%) | 0.0000, 0.0131, 0.0693 | 0.0000 | 0.0132 | 0.0699 | allowed |
| 3.897 | V3 (H s 76%) | C1 (Hg p 83%) | 0.0374, 0.0000, 0.0000 | 0.0383 | 0.0000 | 0.0000 | weak |
| 4.077 | V1 (Hg s 76%) | C5 (Al s 27%, Hg p 23%, H s 14%, Al p 11% and Cs d 10%) | 0.0000, 0.1233, 0.6312 | 0.0000 | 0.1319 | 0.6754 | allowed |
| 4.081 | V4 (H s 68% and Al p 10%) | C1 (Hg p 83%) | 0.4464, 0.0000, 0.0000 | 0.4781 | 0.0000 | 0.0000 | allowed |
| 4.235 | V2 (H s 84%) | C4 (Al s 30%, Hg p 16%, H s 13% and Al p 12%) | 0.0000, 0.1035, 0.1483 | 0.0000 | 0.1151 | 0.1649 | allowed |
| 4.238 | V5 (H s 80%) | C1 (Hg p 83%) | 0.1072, 0.0000, 0.0000 | 0.1193 | 0.0000 | 0.0000 | allowed |

The lowest transition, at (0, 0.5, 0.4), goes from Hg s 69% and H s 19% to Hg p 78% and Cs d 11%. It is allowed, with f = 4.306 along x.

#### The spectrum

These are rows of VASP's imaginary part, every 0.1 eV and then every 0.5, on the 8×6×5 mesh, from just under the gap, before any shift.

```
  frequency dependent IMAGINARY DIELECTRIC FUNCTION (independent particle, no local field effects) density-density
     E(ev)      X         Y         Z        XY        YZ        ZX
    2.300000    0.000000    0.000000    0.000000    0.000000    0.000000    0.000000
    2.400000    0.000000    0.000000    0.000000    0.000000    0.000000    0.000000
    2.500000    0.000000    0.000000    0.000000    0.000000    0.000000    0.000000
    2.600000    4.864019    0.002746    0.000513   -0.005155    0.000026    0.002253
    2.700000    8.783047    0.006256    0.001596   -0.006562    0.000635    0.007694
    2.800000    8.063841    0.008420    0.002239   -0.005361    0.000951    0.007844
    2.900000    7.233921    0.010537    0.002874   -0.004394    0.001253    0.007632
    3.000000    4.403424    0.019108    0.007057   -0.001958    0.006397    0.002481
    3.100000    2.232617    0.026801    0.012272   -0.005494    0.010240   -0.001872
    3.200000    2.001876    0.043995    0.022010   -0.004267    0.016213   -0.000813
    3.300000    2.298096    0.174505    0.107169    0.001676    0.101478    0.005717
    3.400000    2.193603    0.265924    0.146798   -0.005134    0.139843   -0.001552
    3.500000    2.152817    0.333065    0.202409    0.007430    0.180415    0.006620
    3.600000    2.384407    0.410825    0.280613    0.005864    0.222201   -0.002194
    3.700000    1.694600    0.573392    0.371027    0.000357    0.300062   -0.009064
    3.800000    1.313618    0.702460    0.511136   -0.004017    0.371190    0.009261
    3.900000    1.179040    0.932858    0.864433   -0.006941    0.403791    0.006564
    4.000000    0.939551    1.187292    1.214724   -0.010606    0.312894    0.002195
    4.100000    1.767763    2.136042    1.521173    0.003406    0.624421   -0.010388
    4.200000    1.731592    2.510091    2.106412    0.000830    1.087999   -0.002596
    4.300000    2.063262    3.049015    2.861294    0.022613    1.898027    0.008622
    4.400000    2.506018    3.085557    3.575593   -0.016843    2.038635   -0.017010
    4.500000    1.534854    2.805412    3.952575    0.004887    1.518433   -0.017184
    4.600000    2.071695    2.792842    3.372196   -0.026026    0.867181    0.002241
    4.700000    2.078900    2.843990    3.974856   -0.020286    0.931369   -0.005237
    4.800000    2.506655    2.973846    3.326432   -0.034919    0.855842    0.028971
    4.900000    2.324131    3.819198    3.889785   -0.015163    0.839064   -0.018116
    5.000000    2.229992    3.813636    3.356003    0.026787    0.845616    0.011494
    5.100000    1.956109    3.917429    3.152260    0.023622    0.029431    0.007663
    5.200000    3.297322    3.590367    4.629923   -0.026069   -0.484760   -0.012477
    5.300000    3.508294    3.807687    4.277747    0.009283   -0.452460   -0.010241
    5.400000    3.650003    3.549619    5.202871    0.061958   -0.397120   -0.024658
    5.500000    3.946733    3.877154    4.939466    0.006465    0.322651    0.019953
    5.600000    4.473441    4.214534    5.016457   -0.010718    0.243185    0.074340
    5.700000    4.065609    4.140818    3.603199   -0.018294    0.474234   -0.001568
    5.800000    3.850176    4.623690    3.840545   -0.009536    0.773720   -0.047320
    5.900000    4.075273    4.567986    3.557764   -0.016266    0.618270    0.039183
    6.000000    3.942198    4.617816    3.395433   -0.003993    0.231496   -0.028932
    6.100000    5.004457    5.202014    4.023927   -0.025900    0.470783   -0.058289
    6.200000    4.275729    4.478065    4.218722   -0.016496   -0.212218   -0.008403
    6.300000    5.018425    4.752808    3.782117    0.087435   -0.043919    0.060110
    6.400000    5.060223    4.464112    4.178606   -0.010260   -0.137949    0.026678
    6.500000    5.700251    5.214254    4.751095   -0.012598   -0.377903   -0.027536
    6.600000    4.444763    4.810886    3.910686    0.003031   -0.437179   -0.002608
    6.700000    4.187020    4.822442    4.417737    0.013359   -0.342904   -0.005595
    6.800000    4.804814    4.519560    4.223306    0.001276   -0.361739    0.049552
    6.900000    4.635700    4.899041    3.689485    0.006011   -0.576019    0.018375
    7.000000    5.250260    5.271827    4.066579    0.071793   -0.592408    0.036138
    7.100000    4.260232    5.312032    3.955839    0.008353   -0.541516   -0.023707
    7.200000    4.822127    5.578023    4.159948    0.038098   -0.450237   -0.053643
    7.300000    3.996773    4.154315    3.550484   -0.014757   -0.394049    0.018850
    7.400000    4.040347    4.900864    3.929014   -0.036055   -0.444506   -0.020993
    7.500000    3.735666    4.938170    3.935050    0.009277    0.105936   -0.018473
    7.600000    3.439946    4.632058    4.534764   -0.036790   -0.046682    0.019413
    7.700000    3.451808    4.615803    4.179915    0.006058    0.166894    0.017996
    7.800000    4.194854    4.397032    4.315249   -0.054631    0.293451   -0.002181
    7.900000    4.722834    4.366351    4.316789   -0.002698    0.252632   -0.013628
    8.000000    3.837921    4.479927    4.172999    0.008520    0.307863    0.017411
    8.100000    4.323803    4.462764    4.719814    0.004852    0.254697    0.045632
    8.200000    3.961096    4.277943    4.384581   -0.005458    0.059798   -0.014526
    8.300000    3.951453    4.235836    4.472610   -0.008124    0.098038   -0.031138
    8.400000    3.647677    4.094372    4.275299    0.013591   -0.018501   -0.010730
    8.500000    3.653841    4.461730    4.293758   -0.000849    0.094340   -0.020551
    8.600000    3.276450    3.914373    3.808757   -0.020737    0.121830    0.026443
    8.700000    3.327785    3.789615    3.903594    0.008708    0.128452    0.012096
    8.800000    2.984744    3.389531    3.493707    0.020021    0.211205    0.001205
    8.900000    3.280205    3.343245    3.574133   -0.004533    0.139245    0.017605
    9.000000    2.897803    2.842532    3.065393    0.000568    0.090211    0.002609
    9.100000    2.862399    3.032511    3.361335   -0.009929    0.258056   -0.003157
    9.200000    2.818410    2.830217    3.344272   -0.032891    0.209709    0.008400
    9.300000    2.574445    2.705110    3.189203   -0.004039    0.133192    0.018162
    9.400000    2.642018    2.868632    3.360739    0.004071    0.161640    0.006703
    9.500000    2.442278    2.429532    2.790014    0.011668    0.060474   -0.011868
    9.600000    2.450264    2.579657    2.898857    0.008966    0.145513    0.003781
    9.700000    2.244059    2.421872    2.761846   -0.017197    0.119044   -0.002057
    9.800000    2.040266    2.335731    2.890296   -0.015066    0.150488    0.020609
    9.900000    2.098710    2.266521    2.769658    0.003947    0.087868   -0.010087
   10.000000    2.054599    2.057197    2.408404    0.003207    0.077256   -0.006396
   10.100000    1.989051    1.985605    2.296945    0.005435   -0.055367   -0.004390
   10.200000    1.872415    1.850764    2.310733    0.016251   -0.068257   -0.018227
   10.300000    1.771336    1.722994    2.058602   -0.011487   -0.142288   -0.002064
   10.400000    1.916076    1.816268    2.144009    0.008374   -0.105147    0.005491
   10.500000    1.856593    1.763979    1.985614    0.001606   -0.098002   -0.004517
   10.600000    1.674136    1.535426    1.826463   -0.005372   -0.051750   -0.004954
   10.700000    1.758448    1.713855    2.052579    0.013134   -0.044899   -0.003792
   10.800000    1.599939    1.502920    1.710898   -0.007289   -0.023163   -0.001577
   10.900000    1.631922    1.544470    1.685292   -0.008081   -0.044926   -0.008106
   11.000000    1.653851    1.585481    1.713466   -0.000674   -0.060133   -0.004037
   11.100000    1.625176    1.537644    1.548124    0.001921   -0.028052    0.000172
   11.200000    1.635617    1.644259    1.624423    0.005171   -0.081248   -0.000057
   11.300000    1.625395    1.598726    1.590103   -0.008706   -0.084294    0.017392
   11.400000    1.573010    1.591840    1.577566   -0.000188   -0.083895   -0.000488
   11.500000    1.647167    1.530281    1.555226   -0.004103   -0.071115    0.001703
   11.600000    1.516127    1.603892    1.493363    0.003418   -0.015615    0.005493
   11.700000    1.471791    1.643845    1.419748   -0.003155   -0.046690    0.000755
   11.800000    1.633774    1.714134    1.504996   -0.000926   -0.122902   -0.009138
   11.900000    1.553779    1.576220    1.486169    0.005585   -0.093154    0.002381
   12.000000    1.396564    1.503066    1.492094    0.005660   -0.124189    0.002454
   12.100000    1.476101    1.426020    1.441338   -0.009322   -0.110238   -0.003279
   12.200000    1.557663    1.402768    1.493606   -0.001757   -0.066509    0.006246
   12.300000    1.585545    1.476338    1.596765    0.012629   -0.195289   -0.010853
   12.400000    1.595763    1.412029    1.491068    0.008831   -0.138025    0.003989
   12.500000    1.725241    1.631466    1.633336    0.007632   -0.200486    0.002628
   13.000000    1.426075    1.228258    1.474278   -0.006570    0.008057    0.011239
   13.500000    1.506724    1.273902    1.386330   -0.011088   -0.086306    0.011847
   14.000000    1.382377    1.290835    1.277902   -0.006868   -0.101121    0.006646
   14.500000    1.432876    1.284651    1.296457   -0.007036    0.006427   -0.009366
   15.000000    1.093445    1.255977    1.237844   -0.002469    0.026307    0.001548
   15.500000    1.039588    1.127778    1.219629    0.003962    0.048188   -0.009050
   16.000000    0.851294    1.011405    0.924776    0.002780    0.011881    0.005248
   16.500000    0.836080    0.863526    0.833979    0.008623   -0.033195    0.001509
   17.000000    0.798350    0.814903    0.761689    0.000262    0.005458    0.002057
   17.500000    0.707648    0.659256    0.628227   -0.000284   -0.010499    0.000649
   18.000000    0.649669    0.668960    0.598449   -0.007453   -0.046721   -0.000050
   18.500000    0.523038    0.534063    0.505301   -0.004117   -0.044216    0.003446
   19.000000    0.447945    0.466096    0.484388   -0.006891   -0.015739   -0.002720
   19.500000    0.423844    0.414719    0.433049    0.000962   -0.024861    0.000360
   20.000000    0.382026    0.373175    0.404890   -0.002568   -0.007733   -0.000527
   20.500000    0.338760    0.340272    0.352479    0.000134   -0.011377    0.001140
   21.000000    0.323759    0.306844    0.318939    0.001951   -0.020653   -0.001749
   21.500000    0.316258    0.292129    0.291054    0.001428   -0.010051   -0.000159
   22.000000    0.279522    0.266467    0.279112    0.001659   -0.006507    0.000833
   22.500000    0.279574    0.267462    0.262934   -0.000709   -0.012305   -0.001208
   23.000000    0.278260    0.283465    0.270480    0.002630    0.007427    0.001647
   23.500000    0.262633    0.249420    0.259290    0.000508    0.002930    0.000082
```

Every transition under 30 eV was moved up by the 0.182 eV that brings the gap to HSE06's, with its dipole kept, and ε₁ was found again. That takes the mean static permittivity from 4.11 to 4.02, with principal values from 3.59 to 4.51.

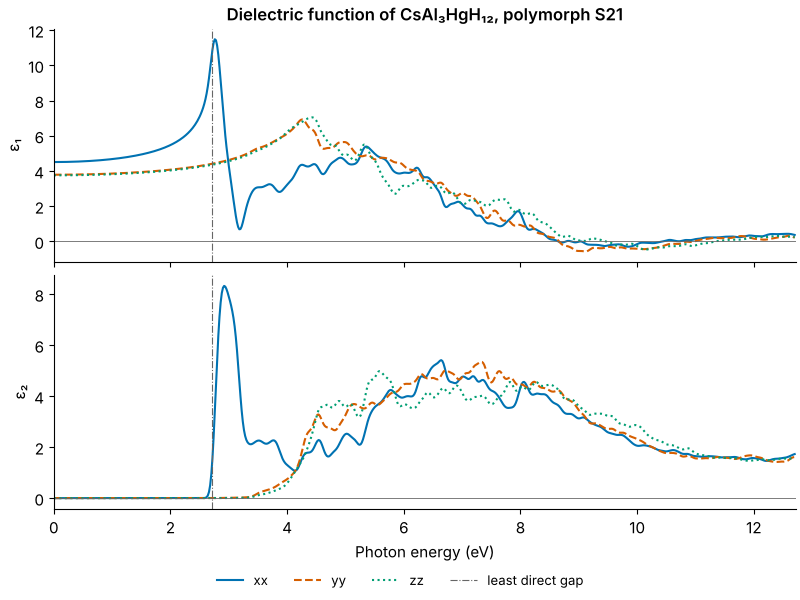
The real (top) and imaginary (bottom) diagonal parts of the dielectric tensor from independent transitions in r²SCAN+rVV10, moved up by 0.18 eV to HSE06's gap, smoothed by 0.05 eV.

The table gives the tensor that results, in the axes above, each value as a mean over 0.02 eV. The complex index is n + ik = √ε, the absorption coefficient is α = 4πk/λ, and the reflectance face on is |(√ε − 1)/(√ε + 1)|². In the table n, k and α are those of the mean of the tensor's diagonal, and R is the mean over its three principal polarisations.

| Energy (eV) | ε₁ xx | ε₁ yy | ε₁ zz | ε₁ xy | ε₁ xz | ε₁ yz | ε₂ xx | ε₂ yy | ε₂ zz | ε₂ xy | ε₂ xz | ε₂ yz | n | k | α (1/µm) | R (%) |
| --- | --- | --- | --- | --- | --- | --- | --- | --- | --- | --- | --- | --- | --- | --- | --- | --- |
| 0.0 | 4.51 | 3.79 | 3.75 | 0.00 | 0.00 | 0.18 | 0.00 | 0.00 | 0.00 | 0.00 | 0.00 | 0.00 | 2.004 | 0.000 | 0.00 | 11.1 |
| 0.5 | 4.55 | 3.80 | 3.77 | 0.00 | 0.00 | 0.18 | 0.00 | 0.00 | 0.00 | 0.00 | 0.00 | 0.00 | 2.010 | 0.000 | 0.00 | 11.2 |
| 1.0 | 4.68 | 3.85 | 3.81 | 0.00 | 0.00 | 0.19 | 0.00 | 0.00 | 0.00 | 0.00 | 0.00 | 0.00 | 2.028 | 0.000 | 0.00 | 11.5 |
| 1.5 | 4.94 | 3.94 | 3.90 | 0.00 | 0.00 | 0.20 | 0.00 | 0.00 | 0.00 | 0.00 | 0.00 | 0.00 | 2.063 | 0.000 | 0.00 | 12.0 |
| 1.8 | 5.20 | 4.01 | 3.97 | 0.00 | 0.00 | 0.22 | 0.00 | 0.00 | 0.00 | 0.00 | 0.00 | 0.00 | 2.097 | 0.000 | 0.00 | 12.5 |
| 1.9 | 5.33 | 4.04 | 4.00 | 0.00 | 0.00 | 0.22 | 0.00 | 0.00 | 0.00 | 0.00 | 0.00 | 0.00 | 2.111 | 0.000 | 0.00 | 12.7 |
| 2.0 | 5.47 | 4.07 | 4.03 | 0.00 | 0.00 | 0.23 | 0.00 | 0.00 | 0.00 | 0.00 | 0.00 | 0.00 | 2.127 | 0.000 | 0.00 | 12.9 |
| 2.1 | 5.64 | 4.11 | 4.07 | 0.00 | 0.00 | 0.23 | 0.00 | 0.00 | 0.00 | 0.00 | 0.00 | 0.00 | 2.146 | 0.000 | 0.00 | 13.1 |
| 2.2 | 5.86 | 4.15 | 4.10 | 0.00 | 0.00 | 0.24 | 0.00 | 0.00 | 0.00 | 0.00 | 0.00 | 0.00 | 2.169 | 0.000 | 0.00 | 13.5 |
| 2.3 | 6.14 | 4.19 | 4.14 | 0.00 | 0.00 | 0.25 | 0.00 | 0.00 | 0.00 | 0.00 | 0.00 | 0.00 | 2.196 | 0.000 | 0.00 | 13.8 |
| 2.4 | 6.51 | 4.23 | 4.19 | 0.00 | 0.00 | 0.26 | 0.00 | 0.00 | 0.00 | 0.00 | 0.00 | 0.00 | 2.231 | 0.000 | 0.00 | 14.3 |
| 2.5 | 7.05 | 4.28 | 4.23 | 0.00 | 0.00 | 0.27 | 0.00 | 0.00 | 0.00 | 0.00 | 0.00 | 0.00 | 2.278 | 0.000 | 0.00 | 14.9 |
| 2.6 | 7.94 | 4.34 | 4.29 | 0.00 | 0.00 | 0.28 | 0.00 | 0.00 | 0.00 | 0.00 | 0.00 | 0.00 | 2.349 | 0.000 | 0.00 | 15.7 |
| 2.7 | 10.14 | 4.40 | 4.34 | -0.01 | 0.00 | 0.29 | 0.00 | 0.00 | 0.00 | 0.00 | 0.00 | 0.00 | 2.509 | 0.000 | 0.00 | 17.4 |
| 2.8 | 11.83 | 4.47 | 4.41 | -0.01 | 0.01 | 0.31 | 5.97 | 0.00 | 0.00 | -0.01 | 0.00 | 0.00 | 2.654 | 0.376 | 10.66 | 19.6 |
| 2.9 | 7.18 | 4.54 | 4.48 | 0.00 | 0.00 | 0.33 | 8.73 | 0.01 | 0.00 | -0.01 | 0.01 | 0.00 | 2.402 | 0.606 | 17.82 | 19.9 |
| 3.0 | 4.20 | 4.62 | 4.56 | 0.00 | 0.00 | 0.35 | 7.92 | 0.01 | 0.00 | -0.01 | 0.01 | 0.00 | 2.196 | 0.602 | 18.30 | 19.5 |
| 3.1 | 1.92 | 4.72 | 4.65 | 0.00 | 0.00 | 0.37 | 7.07 | 0.01 | 0.00 | 0.00 | 0.01 | 0.00 | 2.025 | 0.583 | 18.32 | 19.6 |
| 3.2 | 0.11 | 4.83 | 4.75 | 0.00 | -0.01 | 0.41 | 3.57 | 0.02 | 0.01 | 0.00 | 0.00 | 0.01 | 1.827 | 0.328 | 10.65 | 17.7 |
| 3.3 | 2.05 | 4.96 | 4.87 | 0.00 | 0.00 | 0.45 | 2.19 | 0.03 | 0.01 | -0.01 | 0.00 | 0.01 | 1.998 | 0.186 | 6.22 | 13.3 |
| 3.4 | 2.92 | 5.14 | 5.03 | 0.01 | 0.00 | 0.52 | 2.08 | 0.05 | 0.03 | 0.00 | 0.00 | 0.03 | 2.096 | 0.173 | 5.94 | 13.9 |
| 3.5 | 3.11 | 5.31 | 5.17 | 0.00 | 0.00 | 0.56 | 2.32 | 0.21 | 0.12 | 0.00 | 0.01 | 0.11 | 2.139 | 0.206 | 7.31 | 14.6 |
| 3.6 | 3.05 | 5.39 | 5.30 | 0.00 | 0.00 | 0.57 | 2.13 | 0.27 | 0.15 | -0.01 | 0.00 | 0.14 | 2.149 | 0.199 | 7.25 | 14.6 |
| 3.7 | 3.30 | 5.55 | 5.48 | 0.01 | 0.00 | 0.60 | 2.14 | 0.35 | 0.22 | 0.01 | 0.01 | 0.19 | 2.195 | 0.206 | 7.71 | 15.1 |
| 3.8 | 2.99 | 5.73 | 5.68 | -0.01 | -0.01 | 0.64 | 2.38 | 0.43 | 0.30 | 0.00 | 0.00 | 0.23 | 2.203 | 0.235 | 9.05 | 15.6 |
| 3.9 | 2.76 | 5.91 | 5.90 | -0.01 | 0.01 | 0.66 | 1.56 | 0.60 | 0.39 | 0.00 | 0.00 | 0.31 | 2.212 | 0.192 | 7.61 | 14.8 |
| 4.0 | 3.24 | 6.11 | 6.23 | 0.00 | 0.00 | 0.66 | 1.29 | 0.73 | 0.56 | 0.00 | 0.01 | 0.38 | 2.286 | 0.188 | 7.60 | 15.5 |
| 4.1 | 3.53 | 6.36 | 6.47 | 0.00 | 0.00 | 0.66 | 1.11 | 0.96 | 0.91 | -0.01 | 0.01 | 0.40 | 2.345 | 0.212 | 8.80 | 16.2 |
| 4.2 | 4.40 | 6.81 | 6.67 | 0.01 | -0.01 | 0.86 | 1.09 | 1.31 | 1.31 | -0.01 | 0.00 | 0.30 | 2.454 | 0.252 | 10.72 | 17.9 |
| 4.3 | 4.29 | 7.02 | 6.94 | 0.00 | 0.00 | 1.20 | 1.80 | 2.34 | 1.64 | 0.01 | 0.00 | 0.71 | 2.497 | 0.385 | 16.80 | 19.0 |
| 4.4 | 4.24 | 6.37 | 7.10 | 0.00 | -0.01 | 1.28 | 1.70 | 2.44 | 2.22 | 0.01 | 0.00 | 1.20 | 2.467 | 0.429 | 19.14 | 18.7 |
| 4.5 | 4.52 | 6.36 | 7.19 | -0.02 | -0.02 | 0.96 | 2.20 | 3.24 | 3.05 | 0.02 | 0.00 | 2.07 | 2.518 | 0.562 | 25.64 | 20.4 |
| 4.6 | 3.50 | 5.07 | 5.95 | 0.01 | 0.00 | -0.52 | 2.07 | 2.84 | 3.43 | 0.00 | -0.01 | 1.88 | 2.282 | 0.609 | 28.38 | 18.5 |
| 4.7 | 4.14 | 5.31 | 5.51 | -0.01 | 0.01 | -0.91 | 1.47 | 2.75 | 3.84 | 0.00 | -0.02 | 1.34 | 2.308 | 0.582 | 27.74 | 18.7 |
| 4.8 | 4.40 | 5.17 | 5.55 | 0.00 | 0.01 | -0.70 | 1.91 | 2.52 | 3.38 | 0.01 | 0.01 | 0.77 | 2.315 | 0.563 | 27.38 | 18.3 |
| 4.9 | 4.84 | 5.71 | 5.04 | -0.02 | 0.02 | -0.60 | 2.23 | 2.95 | 4.00 | -0.04 | -0.01 | 0.88 | 2.369 | 0.645 | 32.06 | 19.8 |
| 5.0 | 4.64 | 5.76 | 4.99 | 0.00 | 0.00 | -0.66 | 2.65 | 3.17 | 3.45 | -0.05 | 0.03 | 0.85 | 2.358 | 0.655 | 33.20 | 19.7 |
| 5.1 | 4.36 | 5.22 | 4.67 | 0.08 | 0.01 | -0.77 | 2.31 | 3.71 | 4.01 | 0.01 | 0.00 | 0.78 | 2.298 | 0.728 | 37.64 | 19.7 |
| 5.2 | 4.36 | 4.80 | 4.51 | 0.01 | -0.01 | -1.16 | 2.15 | 3.68 | 3.13 | 0.01 | 0.00 | 0.80 | 2.237 | 0.668 | 35.20 | 18.7 |
| 5.3 | 5.38 | 4.65 | 5.71 | 0.00 | 0.00 | -1.23 | 2.18 | 3.35 | 3.36 | 0.02 | 0.02 | -0.05 | 2.374 | 0.624 | 33.51 | 19.5 |
| 5.4 | 5.26 | 4.97 | 5.20 | 0.03 | -0.02 | -0.77 | 3.19 | 3.55 | 4.82 | -0.01 | -0.04 | -0.55 | 2.405 | 0.801 | 43.85 | 21.3 |
| 5.5 | 4.99 | 4.50 | 4.74 | 0.02 | 0.01 | -0.24 | 3.60 | 3.70 | 4.42 | 0.02 | 0.01 | -0.43 | 2.333 | 0.838 | 46.70 | 21.0 |
| 5.6 | 4.78 | 4.86 | 3.65 | -0.05 | 0.02 | 0.42 | 3.61 | 3.63 | 4.89 | 0.04 | -0.02 | -0.20 | 2.283 | 0.886 | 50.28 | 21.4 |
| 5.7 | 4.68 | 4.69 | 3.24 | -0.04 | 0.02 | 0.11 | 4.06 | 3.85 | 4.73 | 0.00 | 0.02 | 0.35 | 2.253 | 0.935 | 54.02 | 21.6 |
| 5.8 | 3.93 | 4.46 | 2.58 | 0.00 | -0.03 | -0.11 | 4.18 | 3.98 | 4.43 | -0.01 | 0.05 | 0.16 | 2.148 | 0.977 | 57.43 | 21.3 |
| 5.9 | 3.92 | 4.43 | 2.72 | 0.02 | -0.02 | 0.02 | 4.05 | 4.02 | 3.38 | 0.02 | 0.00 | 0.57 | 2.121 | 0.899 | 53.77 | 19.5 |
| 6.0 | 3.99 | 4.20 | 3.16 | -0.01 | 0.02 | -0.49 | 4.08 | 4.58 | 3.90 | -0.02 | -0.04 | 0.63 | 2.170 | 0.964 | 58.63 | 21.0 |
| 6.1 | 3.80 | 3.97 | 3.12 | -0.02 | -0.02 | -0.66 | 4.02 | 4.45 | 3.47 | -0.04 | 0.02 | 0.52 | 2.123 | 0.937 | 57.95 | 20.2 |
| 6.2 | 4.17 | 3.91 | 3.39 | 0.01 | -0.03 | -0.60 | 3.87 | 4.47 | 3.35 | 0.00 | -0.05 | 0.21 | 2.154 | 0.904 | 56.82 | 20.0 |
| 6.3 | 3.73 | 3.63 | 3.30 | 0.00 | 0.04 | -0.68 | 5.23 | 5.22 | 3.88 | -0.03 | -0.04 | 0.57 | 2.180 | 1.095 | 69.94 | 23.0 |
| 6.4 | 4.03 | 3.54 | 3.39 | 0.03 | 0.03 | -0.87 | 4.78 | 4.75 | 4.52 | -0.03 | -0.01 | -0.41 | 2.190 | 1.069 | 69.36 | 22.7 |
| 6.5 | 3.39 | 3.35 | 3.07 | -0.03 | -0.01 | -0.52 | 5.12 | 4.71 | 3.80 | 0.06 | 0.05 | -0.02 | 2.106 | 1.079 | 71.09 | 22.1 |
| 6.6 | 2.92 | 3.28 | 3.09 | -0.02 | -0.06 | -0.70 | 5.08 | 4.37 | 4.15 | 0.00 | 0.00 | -0.09 | 2.072 | 1.094 | 73.19 | 22.2 |
| 6.7 | 1.41 | 3.00 | 2.49 | 0.07 | 0.02 | -0.51 | 5.15 | 5.04 | 4.48 | -0.01 | 0.00 | -0.29 | 1.963 | 1.246 | 84.60 | 24.3 |
| 6.8 | 2.33 | 2.81 | 2.91 | 0.05 | -0.02 | -0.50 | 4.58 | 4.70 | 3.94 | 0.02 | -0.02 | -0.44 | 1.980 | 1.113 | 76.72 | 21.7 |
| 6.9 | 2.36 | 2.45 | 2.61 | -0.03 | 0.04 | -0.37 | 4.25 | 4.74 | 4.50 | 0.02 | -0.01 | -0.37 | 1.950 | 1.153 | 80.64 | 22.2 |
| 7.0 | 2.14 | 2.97 | 2.05 | 0.00 | -0.02 | -0.43 | 4.84 | 4.73 | 4.17 | 0.00 | 0.04 | -0.41 | 1.942 | 1.179 | 83.61 | 22.7 |
| 7.1 | 1.74 | 2.45 | 2.29 | -0.03 | -0.01 | -0.26 | 4.51 | 4.81 | 3.66 | 0.00 | 0.01 | -0.58 | 1.870 | 1.156 | 83.20 | 21.8 |
| 7.2 | 1.52 | 2.51 | 2.32 | 0.01 | -0.03 | -0.02 | 5.43 | 5.60 | 4.12 | 0.01 | 0.05 | -0.57 | 1.948 | 1.296 | 94.58 | 24.8 |
| 7.3 | 1.72 | 2.16 | 2.30 | 0.00 | -0.03 | 0.16 | 4.46 | 5.41 | 3.99 | 0.04 | -0.02 | -0.50 | 1.887 | 1.225 | 90.60 | 23.2 |
| 7.4 | 0.90 | 1.10 | 1.89 | 0.01 | 0.01 | 0.22 | 4.54 | 5.27 | 3.99 | 0.06 | -0.05 | -0.41 | 1.744 | 1.320 | 98.97 | 24.8 |
| 7.5 | 1.17 | 1.74 | 2.16 | -0.01 | 0.02 | 0.40 | 4.04 | 4.23 | 3.46 | 0.01 | 0.05 | -0.33 | 1.725 | 1.134 | 86.19 | 21.0 |
| 7.6 | 0.90 | 1.78 | 2.38 | 0.01 | 0.00 | 0.55 | 3.98 | 4.92 | 3.91 | -0.03 | -0.02 | -0.30 | 1.772 | 1.205 | 92.80 | 22.8 |
| 7.7 | 0.87 | 0.99 | 2.40 | -0.01 | 0.02 | 0.24 | 3.66 | 4.71 | 3.99 | 0.01 | 0.00 | 0.00 | 1.699 | 1.212 | 94.59 | 22.8 |
| 7.8 | 1.32 | 1.37 | 2.34 | -0.02 | 0.00 | 0.50 | 3.52 | 4.75 | 4.72 | -0.05 | 0.01 | 0.07 | 1.778 | 1.218 | 96.27 | 22.9 |
| 7.9 | 1.56 | 0.74 | 1.55 | -0.03 | 0.00 | 0.21 | 3.48 | 4.49 | 4.05 | 0.00 | 0.02 | 0.13 | 1.656 | 1.209 | 96.80 | 22.3 |
| 8.0 | 1.86 | 1.06 | 1.91 | 0.03 | 0.01 | 0.28 | 4.50 | 4.55 | 4.53 | -0.05 | -0.02 | 0.40 | 1.791 | 1.264 | 102.48 | 23.8 |
| 8.1 | 0.61 | 0.75 | 1.46 | 0.01 | 0.02 | 0.06 | 4.46 | 4.27 | 4.22 | -0.03 | 0.00 | 0.26 | 1.638 | 1.319 | 108.29 | 24.8 |
| 8.2 | 0.77 | 0.99 | 1.77 | 0.03 | -0.02 | 0.05 | 3.89 | 4.64 | 4.33 | 0.04 | 0.01 | 0.38 | 1.676 | 1.278 | 106.25 | 23.9 |
| 8.3 | 0.48 | 0.38 | 0.96 | 0.01 | -0.03 | -0.18 | 4.14 | 4.36 | 4.53 | 0.01 | 0.02 | 0.23 | 1.580 | 1.375 | 115.65 | 26.1 |
| 8.4 | 0.52 | 0.47 | 1.09 | 0.00 | -0.03 | -0.11 | 4.09 | 4.33 | 4.42 | -0.01 | -0.01 | 0.06 | 1.586 | 1.350 | 114.91 | 25.5 |
| 8.5 | 0.09 | 0.22 | 0.88 | 0.01 | -0.01 | -0.02 | 3.84 | 4.17 | 4.48 | 0.02 | -0.04 | 0.13 | 1.513 | 1.376 | 118.54 | 26.4 |
| 8.6 | 0.13 | 0.24 | 0.52 | -0.01 | 0.02 | 0.00 | 3.70 | 4.14 | 4.25 | 0.02 | -0.01 | -0.02 | 1.473 | 1.368 | 119.25 | 26.3 |
| 8.7 | -0.19 | -0.34 | 0.08 | -0.04 | 0.03 | -0.01 | 3.52 | 4.20 | 4.08 | -0.02 | -0.02 | 0.10 | 1.376 | 1.429 | 126.05 | 28.4 |
| 8.8 | 0.07 | -0.26 | 0.39 | 0.00 | 0.00 | 0.05 | 3.26 | 3.85 | 3.82 | -0.02 | 0.03 | 0.17 | 1.362 | 1.337 | 119.29 | 26.1 |
| 8.9 | -0.05 | -0.40 | 0.17 | 0.01 | -0.03 | -0.04 | 3.29 | 3.73 | 3.84 | 0.01 | 0.01 | 0.12 | 1.329 | 1.363 | 122.93 | 27.0 |
| 9.0 | 0.03 | -0.57 | 0.04 | 0.01 | 0.01 | -0.17 | 3.02 | 3.32 | 3.51 | 0.02 | 0.00 | 0.14 | 1.249 | 1.315 | 119.91 | 26.4 |
| 9.1 | -0.15 | -0.62 | -0.02 | -0.01 | -0.02 | -0.10 | 3.25 | 3.30 | 3.55 | 0.01 | 0.01 | 0.13 | 1.248 | 1.348 | 124.37 | 27.4 |
| 9.2 | -0.13 | -0.41 | 0.27 | -0.01 | 0.00 | -0.03 | 2.89 | 2.83 | 3.17 | -0.01 | 0.03 | 0.11 | 1.199 | 1.235 | 115.18 | 24.8 |
| 9.3 | -0.19 | -0.40 | 0.10 | -0.01 | -0.02 | -0.09 | 2.81 | 2.98 | 3.27 | -0.01 | -0.02 | 0.25 | 1.196 | 1.263 | 119.03 | 25.5 |
| 9.4 | -0.29 | -0.41 | 0.05 | 0.02 | 0.00 | -0.19 | 2.83 | 2.82 | 3.36 | -0.01 | 0.00 | 0.19 | 1.181 | 1.271 | 121.11 | 26.0 |
| 9.5 | -0.23 | -0.32 | -0.02 | 0.01 | -0.01 | -0.15 | 2.54 | 2.68 | 3.17 | -0.01 | 0.01 | 0.14 | 1.143 | 1.225 | 117.93 | 25.0 |
| 9.6 | -0.25 | -0.42 | -0.24 | 0.01 | -0.02 | -0.14 | 2.52 | 2.79 | 3.31 | 0.01 | -0.01 | 0.21 | 1.138 | 1.264 | 122.97 | 26.2 |
| 9.7 | -0.11 | -0.26 | -0.10 | -0.01 | 0.00 | -0.15 | 2.49 | 2.50 | 2.85 | 0.00 | -0.02 | 0.07 | 1.109 | 1.178 | 115.80 | 24.0 |
| 9.8 | -0.30 | -0.42 | -0.23 | 0.00 | 0.00 | -0.15 | 2.40 | 2.55 | 2.88 | 0.00 | 0.00 | 0.17 | 1.075 | 1.214 | 120.61 | 25.6 |
| 9.9 | -0.32 | -0.39 | -0.07 | 0.00 | 0.02 | -0.19 | 2.18 | 2.41 | 2.80 | -0.01 | 0.00 | 0.13 | 1.052 | 1.170 | 117.36 | 24.7 |
| 10.0 | -0.16 | -0.43 | -0.27 | 0.01 | -0.01 | -0.26 | 2.01 | 2.29 | 2.86 | -0.01 | 0.02 | 0.13 | 1.029 | 1.160 | 117.55 | 24.6 |
| 10.1 | -0.06 | -0.46 | -0.50 | 0.01 | -0.01 | -0.25 | 2.11 | 2.25 | 2.71 | 0.00 | 0.00 | 0.11 | 1.009 | 1.167 | 119.42 | 25.1 |
| 10.2 | -0.10 | -0.40 | -0.41 | 0.01 | -0.01 | -0.35 | 2.03 | 2.05 | 2.42 | 0.01 | -0.01 | 0.05 | 0.971 | 1.116 | 115.37 | 24.3 |
| 10.3 | -0.13 | -0.40 | -0.39 | 0.00 | 0.00 | -0.28 | 1.95 | 1.96 | 2.27 | 0.00 | 0.00 | -0.07 | 0.943 | 1.093 | 114.11 | 24.3 |
| 10.4 | 0.00 | -0.29 | -0.34 | -0.01 | 0.00 | -0.29 | 1.87 | 1.84 | 2.28 | 0.01 | -0.02 | -0.10 | 0.948 | 1.053 | 110.97 | 22.8 |
| 10.5 | 0.06 | -0.18 | -0.30 | 0.00 | 0.01 | -0.17 | 1.79 | 1.73 | 2.07 | -0.01 | 0.00 | -0.13 | 0.929 | 1.002 | 106.62 | 21.5 |
| 10.6 | 0.08 | -0.14 | -0.28 | 0.00 | 0.01 | -0.13 | 1.91 | 1.78 | 2.10 | 0.01 | 0.01 | -0.09 | 0.953 | 1.011 | 108.66 | 21.3 |
| 10.7 | -0.01 | -0.16 | -0.26 | 0.00 | 0.00 | -0.10 | 1.85 | 1.76 | 2.00 | 0.01 | 0.00 | -0.09 | 0.931 | 1.004 | 108.91 | 21.4 |
| 10.8 | 0.08 | -0.02 | -0.13 | 0.00 | 0.01 | -0.11 | 1.66 | 1.55 | 1.83 | 0.00 | 0.00 | -0.05 | 0.909 | 0.922 | 100.88 | 19.1 |
| 10.9 | 0.03 | -0.05 | -0.28 | 0.00 | 0.00 | -0.09 | 1.72 | 1.69 | 2.00 | 0.01 | -0.01 | -0.02 | 0.922 | 0.977 | 107.90 | 20.6 |
| 11.0 | 0.17 | 0.04 | -0.20 | -0.01 | -0.01 | -0.15 | 1.64 | 1.53 | 1.72 | -0.01 | 0.00 | -0.04 | 0.904 | 0.902 | 100.58 | 18.7 |
| 11.1 | 0.14 | 0.10 | -0.14 | 0.01 | 0.01 | -0.12 | 1.59 | 1.53 | 1.67 | 0.00 | 0.00 | -0.04 | 0.903 | 0.884 | 99.44 | 18.0 |
| 11.2 | 0.24 | 0.13 | -0.11 | 0.00 | 0.01 | -0.12 | 1.65 | 1.59 | 1.71 | 0.00 | 0.00 | -0.05 | 0.932 | 0.885 | 100.44 | 17.6 |
| 11.3 | 0.23 | 0.23 | -0.01 | 0.00 | 0.00 | -0.13 | 1.64 | 1.57 | 1.56 | 0.00 | 0.00 | -0.02 | 0.935 | 0.850 | 97.37 | 16.5 |
| 11.4 | 0.20 | 0.18 | 0.02 | 0.00 | 0.01 | -0.12 | 1.62 | 1.64 | 1.61 | 0.00 | 0.00 | -0.08 | 0.938 | 0.864 | 99.79 | 16.8 |
| 11.5 | 0.27 | 0.19 | 0.06 | 0.00 | 0.00 | -0.10 | 1.63 | 1.59 | 1.59 | -0.01 | 0.01 | -0.07 | 0.944 | 0.848 | 98.87 | 16.2 |
| 11.6 | 0.29 | 0.17 | 0.10 | 0.01 | 0.01 | -0.08 | 1.59 | 1.59 | 1.59 | 0.00 | 0.00 | -0.08 | 0.946 | 0.841 | 98.88 | 15.9 |
| 11.7 | 0.25 | 0.27 | 0.10 | 0.00 | 0.00 | -0.08 | 1.64 | 1.53 | 1.57 | 0.00 | 0.01 | -0.07 | 0.949 | 0.832 | 98.71 | 15.6 |
| 11.8 | 0.27 | 0.33 | 0.12 | 0.00 | 0.00 | -0.10 | 1.52 | 1.63 | 1.50 | 0.01 | 0.00 | -0.01 | 0.951 | 0.815 | 97.43 | 15.0 |
| 11.9 | 0.36 | 0.26 | 0.19 | 0.00 | -0.01 | -0.14 | 1.50 | 1.66 | 1.43 | -0.01 | 0.00 | -0.05 | 0.955 | 0.801 | 96.63 | 14.6 |
| 12.0 | 0.27 | 0.11 | 0.21 | 0.01 | 0.00 | -0.14 | 1.59 | 1.67 | 1.48 | 0.00 | -0.01 | -0.14 | 0.945 | 0.836 | 101.64 | 15.8 |
| 12.1 | 0.31 | 0.16 | 0.30 | 0.00 | 0.00 | -0.11 | 1.59 | 1.62 | 1.53 | 0.00 | 0.00 | -0.09 | 0.964 | 0.821 | 100.69 | 15.0 |
| 12.2 | 0.35 | 0.09 | 0.22 | -0.01 | -0.01 | -0.05 | 1.40 | 1.49 | 1.47 | 0.00 | 0.00 | -0.11 | 0.919 | 0.791 | 97.82 | 14.8 |
| 12.3 | 0.45 | 0.16 | 0.31 | 0.00 | 0.01 | -0.04 | 1.49 | 1.43 | 1.49 | -0.01 | 0.00 | -0.10 | 0.952 | 0.774 | 96.48 | 13.8 |
| 12.4 | 0.38 | 0.23 | 0.31 | 0.01 | -0.01 | -0.11 | 1.51 | 1.39 | 1.47 | 0.00 | 0.00 | -0.08 | 0.947 | 0.768 | 96.50 | 13.7 |
| 12.5 | 0.41 | 0.21 | 0.26 | 0.00 | 0.01 | -0.04 | 1.59 | 1.44 | 1.58 | 0.01 | 0.00 | -0.16 | 0.964 | 0.798 | 101.06 | 14.3 |
| 12.6 | 0.45 | 0.38 | 0.28 | 0.00 | 0.00 | -0.07 | 1.63 | 1.47 | 1.49 | 0.00 | 0.00 | -0.14 | 0.986 | 0.776 | 99.08 | 13.3 |
| 12.7 | 0.33 | 0.16 | 0.20 | 0.00 | 0.00 | 0.07 | 1.76 | 1.60 | 1.61 | 0.00 | 0.00 | -0.17 | 0.976 | 0.849 | 109.32 | 15.6 |
| 13.0 | 0.08 | 0.10 | 0.19 | 0.00 | 0.00 | 0.04 | 1.56 | 1.49 | 1.52 | 0.00 | 0.01 | -0.08 | 0.910 | 0.840 | 110.62 | 16.4 |
| 13.5 | 0.17 | 0.20 | 0.11 | 0.00 | 0.01 | -0.04 | 1.39 | 1.26 | 1.45 | 0.01 | -0.01 | -0.03 | 0.877 | 0.779 | 106.56 | 15.0 |
| 14.0 | 0.14 | 0.25 | 0.27 | 0.00 | 0.01 | -0.01 | 1.37 | 1.28 | 1.39 | 0.01 | 0.01 | -0.12 | 0.890 | 0.756 | 107.21 | 14.1 |
| 14.5 | 0.13 | 0.18 | 0.11 | -0.01 | 0.00 | 0.09 | 1.35 | 1.27 | 1.23 | 0.00 | 0.00 | -0.03 | 0.846 | 0.758 | 111.34 | 15.0 |
| 15.0 | -0.05 | 0.17 | 0.11 | -0.01 | -0.01 | 0.03 | 1.17 | 1.11 | 1.11 | 0.00 | 0.00 | 0.01 | 0.777 | 0.727 | 110.51 | 15.7 |
| 15.5 | 0.01 | 0.13 | 0.13 | 0.01 | -0.01 | 0.00 | 1.06 | 1.12 | 1.20 | 0.00 | 0.01 | -0.02 | 0.782 | 0.720 | 113.08 | 15.4 |
| 16.0 | -0.07 | 0.04 | -0.09 | 0.00 | -0.01 | -0.05 | 0.98 | 1.10 | 1.11 | 0.01 | -0.01 | 0.03 | 0.715 | 0.744 | 120.64 | 18.2 |
| 16.5 | 0.10 | 0.05 | -0.03 | 0.00 | 0.01 | -0.03 | 0.86 | 0.88 | 0.92 | 0.00 | 0.00 | 0.00 | 0.681 | 0.651 | 108.80 | 16.2 |
| 17.0 | 0.09 | 0.07 | 0.06 | 0.00 | 0.00 | -0.02 | 0.80 | 0.82 | 0.76 | 0.00 | -0.01 | -0.02 | 0.659 | 0.601 | 103.64 | 15.4 |
| 17.5 | 0.09 | 0.07 | 0.03 | 0.00 | 0.01 | -0.01 | 0.77 | 0.69 | 0.69 | 0.00 | 0.00 | -0.01 | 0.626 | 0.572 | 101.45 | 15.8 |
| 18.0 | 0.09 | 0.14 | 0.13 | 0.00 | 0.00 | -0.06 | 0.63 | 0.67 | 0.62 | 0.00 | 0.00 | -0.03 | 0.621 | 0.516 | 94.05 | 14.3 |
| 18.5 | 0.13 | 0.10 | 0.13 | -0.01 | -0.01 | 0.00 | 0.56 | 0.60 | 0.54 | 0.00 | 0.00 | -0.04 | 0.591 | 0.478 | 89.69 | 14.3 |
| 19.0 | 0.16 | 0.17 | 0.21 | 0.00 | 0.00 | 0.00 | 0.47 | 0.49 | 0.49 | 0.00 | 0.00 | -0.03 | 0.589 | 0.409 | 78.80 | 12.5 |
| 19.5 | 0.21 | 0.21 | 0.22 | 0.00 | 0.00 | 0.00 | 0.43 | 0.44 | 0.45 | 0.00 | 0.00 | -0.02 | 0.593 | 0.372 | 73.53 | 11.4 |
| 20.0 | 0.24 | 0.24 | 0.27 | 0.00 | 0.00 | 0.01 | 0.38 | 0.38 | 0.40 | 0.00 | 0.00 | -0.03 | 0.598 | 0.324 | 65.65 | 10.0 |
| 20.5 | 0.29 | 0.30 | 0.30 | 0.00 | 0.00 | 0.01 | 0.36 | 0.34 | 0.37 | 0.00 | 0.00 | -0.01 | 0.616 | 0.289 | 59.99 | 8.6 |
| 21.0 | 0.35 | 0.33 | 0.33 | 0.00 | 0.00 | 0.00 | 0.33 | 0.33 | 0.34 | 0.00 | 0.00 | -0.01 | 0.637 | 0.263 | 56.02 | 7.3 |
| 21.5 | 0.38 | 0.38 | 0.37 | 0.00 | 0.00 | 0.01 | 0.31 | 0.31 | 0.31 | 0.00 | 0.00 | -0.02 | 0.658 | 0.234 | 50.95 | 6.1 |
| 22.0 | 0.41 | 0.40 | 0.40 | 0.00 | 0.00 | 0.00 | 0.29 | 0.28 | 0.29 | 0.00 | 0.00 | 0.01 | 0.669 | 0.214 | 47.72 | 5.5 |
| 22.5 | 0.43 | 0.44 | 0.43 | 0.00 | 0.00 | 0.01 | 0.28 | 0.26 | 0.26 | 0.00 | 0.00 | 0.00 | 0.686 | 0.194 | 44.35 | 4.7 |
| 23.0 | 0.46 | 0.47 | 0.46 | 0.00 | 0.00 | 0.01 | 0.26 | 0.25 | 0.25 | 0.00 | 0.00 | 0.00 | 0.705 | 0.182 | 42.37 | 4.1 |
| 23.5 | 0.47 | 0.48 | 0.48 | 0.00 | 0.00 | 0.01 | 0.26 | 0.25 | 0.25 | 0.00 | 0.00 | 0.00 | 0.714 | 0.179 | 42.63 | 3.8 |
| 24.0 | 0.49 | 0.49 | 0.50 | 0.00 | 0.00 | 0.01 | 0.25 | 0.25 | 0.27 | 0.00 | 0.00 | 0.01 | 0.726 | 0.177 | 42.98 | 3.5 |

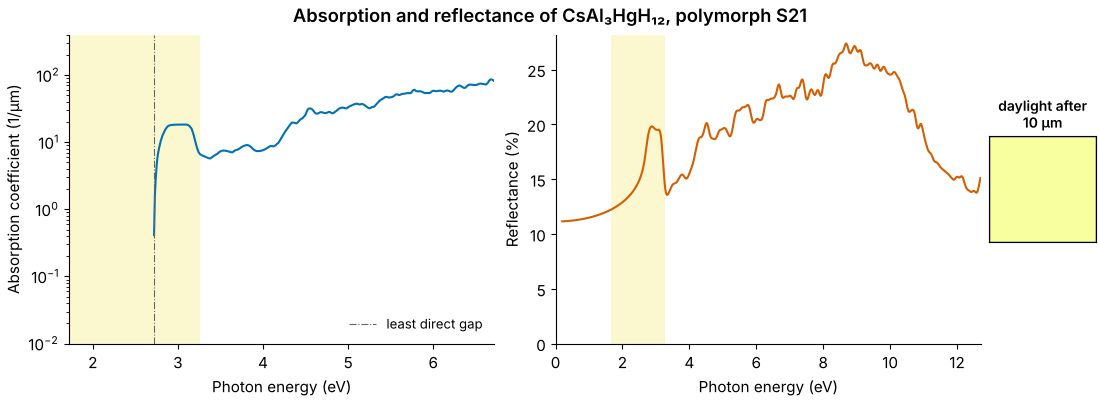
The absorption coefficient of the mean permittivity (left), and the reflectance face on as a mean over polarisations, smoothed by 0.05 eV (middle), moved up by 0.18 eV to HSE06's gap. Yellow marks the visible range. The square is the colour of daylight after 10 µm of the crystal, with no loss to reflection.

Daylight that has passed 10 µm of the crystal has the CIELAB coordinates L* 100, a* -21, b* 48, which is yellow-green. With no shift it has L* 98, a* -26, b* 108, which is yellow. Daylight and the eye are the CIE's standards, D65 and the observer of 1931.

These are the most prominent peaks of the mean ε₂ between bands below 13 eV, after smoothing by 0.1 eV. The shares are those of the transitions within 0.25 eV of each, by the shells on which they start and end.

| Energy (eV) | ε₂ | Largest shares |
| --- | --- | --- |
| 2.96 | 2.54 | Hg s → Hg p 58% and H s → Hg p 12% |
| 6.64 | 4.72 | H s → Hg p 14%, H s → Cs d 13% and H s → Al s 11% |

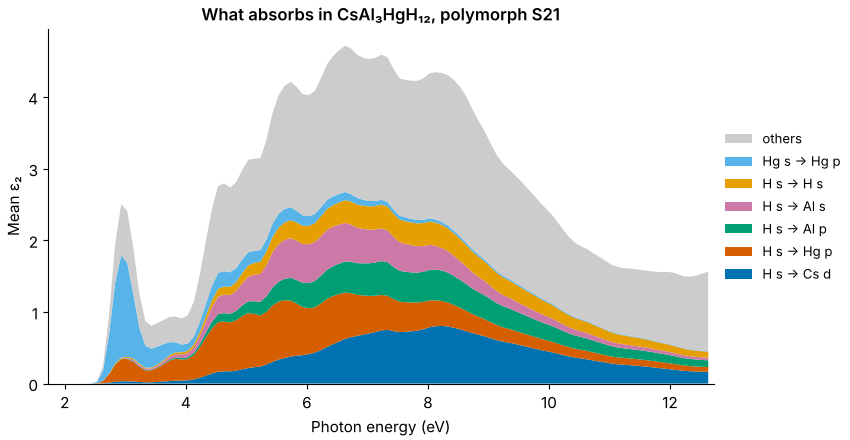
The mean ε₂, moved up by 0.18 eV to HSE06's gap, smoothed by 0.1 eV and split by the shells on which its transitions start and end. The shares are those at the coarser mesh's points, by the states' weights in the atoms' spheres.

#### Energy loss and films

A fast electron loses energy in proportion to −Im(1/ε), which peaks at a plasmon, where ε₁ passes through zero. A peak at which ε₁ stays far from zero comes from transitions between bands, and the main plasmon can lie above the range shown. Local fields, which are left out, move such peaks, and transitions above 30 eV count here only by their static part.

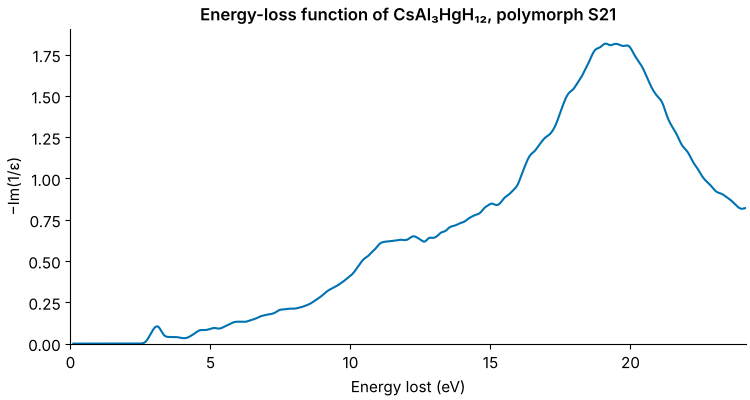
The loss function of the mean permittivity, as fast electrons would see it at small angles, moved up by 0.18 eV to HSE06's gap, smoothed by 0.1 eV.

| Peak (eV) | −Im(1/ε) | ε₁ there | ε₂ there |
| --- | --- | --- | --- |
| 19.12 | 1.82 | 0.18 | 0.47 |

A free-standing film of thickness d passes the share |(1 − r²) e^(iδ) / (1 − r² e^(2iδ))|² of the light, with r = (√ε − 1)/(√ε + 1) and δ = 2π √ε d/λ. The table gives it in %, for the mean permittivity.

| Wavelength (nm) | 50 nm | 200 nm | 1000 nm |
| --- | --- | --- | --- |
| 193 | 2.1 | 0.0 | 0.0 |
| 248 | 14.3 | 0.1 | 0.0 |
| 355 | 46.6 | 16.8 | 0.1 |
| 405 | 28.0 | 2.0 | 0.0 |
| 486 | 53.3 | 92.4 | 53.2 |
| 589 | 63.0 | 59.0 | 69.3 |
| 656 | 67.6 | 70.9 | 61.1 |
| 1064 | 83.9 | 78.8 | 86.6 |
| 1550 | 91.6 | 63.4 | 65.8 |
| 2500 | 96.6 | 70.9 | 66.3 |

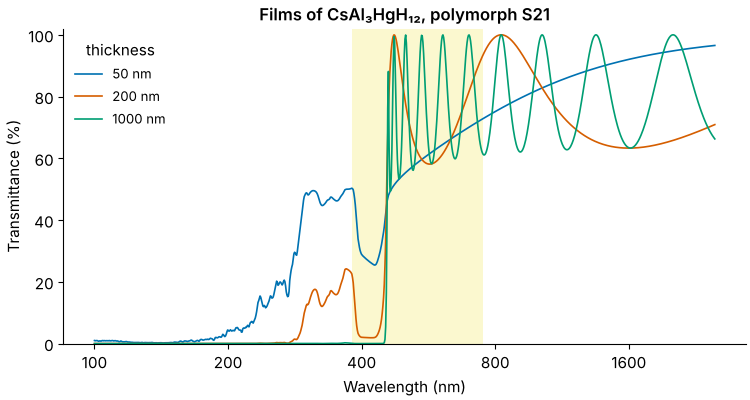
The transmittance of free-standing films of fine grains, with their interference fringes, moved up by 0.18 eV to HSE06's gap. Yellow marks the visible range.

#### Refractive index

Under the gap the principal indices are the roots of the tensor's eigenvalues, and the birefringence is the greatest less the least. The lattice's part, which lowers the index in the infrared, is left out.

| Wavelength (nm) | Least | Middle | Greatest | Mean | Birefringence |
| --- | --- | --- | --- | --- | --- |
| 486 | 2.002 | 2.135 | 2.727 | 2.288 | 0.725 |
| 589 | 1.963 | 2.080 | 2.378 | 2.140 | 0.415 |
| 656 | 1.948 | 2.059 | 2.305 | 2.104 | 0.357 |
| 1064 | 1.914 | 2.013 | 2.178 | 2.035 | 0.264 |
| 1550 | 1.903 | 1.999 | 2.147 | 2.017 | 0.244 |
| 2500 | 1.898 | 1.992 | 2.132 | 2.007 | 0.234 |
| 5000 | 1.895 | 1.989 | 2.125 | 2.003 | 0.230 |

The Abbe number is (n₅₈₉ − 1)/(n₄₈₆ − n₆₅₆) = 1.1401/0.18411 = 6. Infrared phonons and excitons, which are missing, would both lower it.

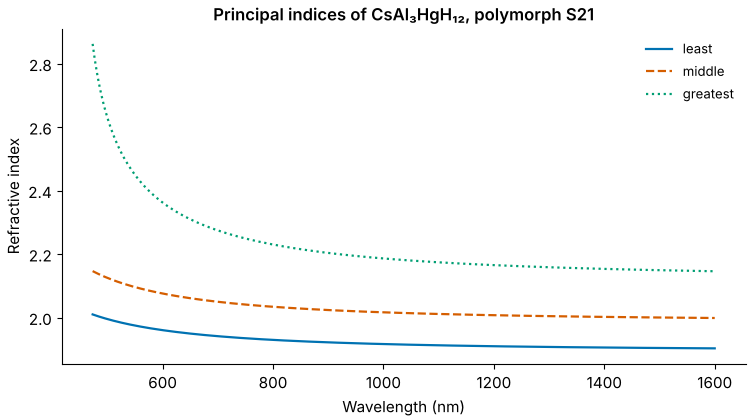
The three principal refractive indices where the crystal doesn't absorb by direct transitions, moved up by 0.18 eV to HSE06's gap. The lattice's part is left out.

Up to 2.04 eV the mean permittivity fits Sellmeier's form n² = 2.7936 + 1.2229 λ²/(λ² − 0.11272), with λ in µm, and misses by 6.6e-04 as a root mean square. From it come the group index, n − λ dn/dλ, and the dispersion of the group velocity, λ³/(2πc²) d²n/dλ². The lattice's part, which turns the dispersion negative in the infrared, is left out.

| Wavelength (nm) | Index | Group index | Dispersion (fs²/mm) |
| --- | --- | --- | --- |
| 656 | 2.110 | 2.388 | 1388 |
| 1064 | 2.038 | 2.111 | 473 |
| 1550 | 2.019 | 2.050 | 273 |
| 2500 | 2.010 | 2.021 | 155 |

#### Excitons

The gap is indirect, so this is the exciton between the two band edges, and not the one that light makes directly. The band structure's run gave the edges' curvatures along x, y and z, as inverse masses in units of the free electron's: 3.633, 0.220, 0.047 for holes and 2.840, 0.341, 0.168 for electrons. Their means are 1.300 and 1.116, so the reduced mass is μ = 1/(1.300 + 1.116) = 0.414. With the electronic permittivity ε = 4.02, the hydrogen model binds an exciton by 13.606 eV × μ/ε² = 349 meV, at a radius of 0.529 Å × ε/μ = 5.1 Å. That radius is under 8 Å, the least at which the model is trusted here, so the number only says that the exciton is tightly bound.

#### As a solar absorber

A film of thickness d with a mirror behind it absorbs the share 1 − exp(−2αd) of each energy in the standard spectrum AM1.5G (ASTM G173, 1000 W/m²), which gives its short-circuit current J. Its dark current is taken as the emission of a perfect absorber with its gap of 2.6596 eV, without spin–orbit coupling, at 300 K: J₀ = 2πq (kT)³ (x² + 2x + 2) exp(−x)/(h³c²) = 6.18e-39 mA/cm², with q the electron's charge and x the gap over kT. So a weak edge lowers the current, and isn't allowed to raise the open-circuit voltage, V = kT ln(J/J₀ + 1)/q. The efficiency is the greatest power on the diode's curve, J × V × the fill factor, over the sunlight's. All the sunlight above the gap would give 4.4 mA/cm² and 9.6%, which is Shockley and Queisser's limit. Defects, reflection and transport are left out.

| Thickness (nm) | J (mA/cm²) | Share of the light above the gap (%) | V (V) | Fill factor | Efficiency (%) |
| --- | --- | --- | --- | --- | --- |
| 50 | 2.47 | 56 | 2.298 | 0.939 | 5.3 |
| 100 | 3.19 | 72 | 2.304 | 0.939 | 6.9 |
| 200 | 3.59 | 81 | 2.307 | 0.939 | 7.8 |
| 500 | 3.75 | 85 | 2.309 | 0.939 | 8.1 |
| 1000 | 3.79 | 86 | 2.309 | 0.939 | 8.2 |
| 2000 | 3.80 | 86 | 2.309 | 0.939 | 8.2 |
| 5000 | 3.80 | 86 | 2.309 | 0.939 | 8.2 |

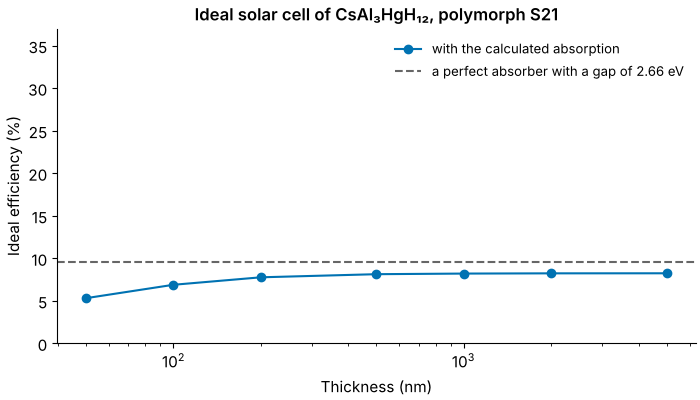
An ideal solar cell's efficiency against the film's thickness, with two passes of the light and a perfect absorber's dark current.

#### Error bars

Each value was found again from the coarser mesh's spectrum, and with the gap raised by its own error bar. Its error bar is the root of the sum of the two changes' squares. That covers the sampling of the Brillouin zone alone. The last column has each value with r²SCAN+rVV10's own gap, and so shows how much it hangs on the functional. Neither covers excitons, local fields or the lattice's motion.

|  | Finer mesh | Coarser mesh | Gap raised by its error bar | ± | With no shift |
| --- | --- | --- | --- | --- | --- |
| Mean electronic permittivity after the shift | 4.016 | 4.014 | 3.991 | 0.025 | 4.106 |
| Least principal permittivity | 3.589 | 3.588 | 3.571 | 0.018 | 3.654 |
| Greatest principal permittivity | 4.507 | 4.504 | 4.473 | 0.034 | 4.632 |
| Mean index at 589 nm | 2.1401 | 2.1361 | 2.1272 | 0.0134 | 2.1926 |
| Birefringence at 589 nm without local fields | 0.4145 | 0.4041 | 0.3973 | 0.0202 | 0.4937 |
| Abbe number | 6.2 | 6.6 | 6.9 | 0.8 | – |
| Energy at which absorption first reaches 1 per µm (eV) | 2.725 | 2.730 | 2.776 | 0.051 | 2.544 |
| Absorption 0.5 eV above the least direct gap (1/µm) | 8.65 | 13.46 | 8.89 | 4.82 | 8.12 |
| Absorption 1 eV above the least direct gap (1/µm) | 7.98 | 8.57 | 8.11 | 0.60 | 7.57 |
| Ideal solar efficiency of a 500 nm film (%) | 8.13 | 8.05 | 7.28 | 0.86 | 11.35 |
| Ideal solar efficiency of a 2 µm film (%) | 8.23 | 8.21 | 7.37 | 0.87 | 11.48 |
| Solar limit of a perfect absorber with the same gap (%) | 9.56 | 9.56 | 8.61 | 0.95 | 13.00 |
| Reflectance at 589 nm (%) | 13.16 | 13.11 | 12.98 | 0.19 | 13.92 |

The error bar of HSE06's gaps is the 0.0521 eV between its two meshes, and covers the mesh alone.

#### Limits

The least gap is 0.06 eV under the least direct one, and absorption between the two, which needs a phonon, is left out.

The shift rests on HSE06. Another hybrid can give another gap, which the error bars don't cover.

The exciton's radius is too small for the hydrogen model, so its binding is only a rough size.

Tetrahedra give too little absorption just above a light band's edge, and that converges slowly with the mesh. So the onset may be too high, and any thin film's efficiency too low, by more than their error bars.

Local fields differ between the axes, so they can change the birefringence by far more than its error bar here. A self-consistent response to a field includes them, and this spectrum doesn't.



Further known sources of error: the limited number of empty bands.

## Carrier masses of CsAl3HgH12 (S21)

The bands are VASP's, in r²SCAN, with a Hubbard U where the polymorph has one.

The values are those of state S21, which stands for the polymorph.

### The bands

The cell, in Å, is the one relaxed in r²SCAN+rVV10, with 34 atoms. Tensors below are in its Cartesian frame, directions in square brackets are the nearest short multiples of its vectors, within 8°, and k-points are fractions of its reciprocal vectors.

```
    5.7974    -0.0021     0.0072
    0.0009     7.9026     0.3381
    2.8929     1.2389     9.4840
```

The density was found in r²SCAN without spin–orbit coupling, in VASP, with plane waves to 500 eV on a 5×4×3 mesh. rVV10, which serves the forces, is left out.

VASP printed these iterations, with the energy, its change and the residuals:

```
       N       E                     dE             d eps       ncg     rms          rms(c)
DAV:   1    -0.278890319194E+03   -0.27889E+03   -0.34271E+00  5844   0.990E+00    0.401E+00
DAV:   2    -0.278871170315E+03    0.19149E-01   -0.26544E-01  7868   0.308E+00    0.326E+00
DAV:   3    -0.278862463291E+03    0.87070E-02   -0.11271E-01  7596   0.240E+00    0.651E-01
DAV:   4    -0.278860956970E+03    0.15063E-02   -0.30399E-02  7172   0.130E+00    0.658E-01
DAV:   5    -0.278861219981E+03   -0.26301E-03   -0.24589E-03  7420   0.244E-01    0.191E-01
DAV:   6    -0.278861234087E+03   -0.14106E-04   -0.68788E-04  7892   0.199E-01    0.190E-01
DAV:   7    -0.278861347356E+03   -0.11327E-03   -0.10268E-04  5676   0.569E-02    0.332E-02
DAV:   8    -0.278861332333E+03    0.15023E-04   -0.30958E-05  4004   0.377E-02    0.155E-02
DAV:   9    -0.278861333464E+03   -0.11316E-05   -0.14271E-05  3348   0.230E-02
   1 F= -.27886133E+03 E0= -.27886133E+03  d E =-.213748E-13
```

Transport needs the bands' slopes within a few kT of each edge, which a uniform mesh smooths over where a valley is narrow. So the levels were found on an 8×6×6 mesh, and its spacing was then halved, up to three times, wherever a band bends sharply near an edge. That gave 346 distinct k-points, 148 of them on the uniform mesh. 3 valence and 3 conduction bands come within 1.2 eV of the edges, and BoltzTraP2 fitted each by a Fourier series that reaches 104 Å in real space. The density, the levels and the fit took 1846 s on 16 CPUs (AMD EPYC).

These are the levels in eV that VASP returned at the 160 k-points that come nearest to either edge, with the nearest first. V1 is the highest valence level and C1 the lowest conduction level.

| k | V3 | V2 | V1 | C1 | C2 | C3 |
| --- | --- | --- | --- | --- | --- | --- |
| (0, 0.5, 0.5) | −0.0469 | 0.1343 | 0.8948 | 3.4678 | 4.2400 | 4.5803 |
| (0, 0, 0.5) | −0.2365 | 0.3343 | 0.9559 | 3.6094 | 4.3591 | 4.7326 |
| (0, 0, 0.417) | −0.2370 | 0.3420 | 0.9554 | 3.6149 | 4.3526 | 4.7121 |
| (0, 0, 0.333) | −0.2383 | 0.3640 | 0.9540 | 3.6300 | 4.3353 | 4.6458 |
| (0, 0.5, 0.417) | −0.0428 | 0.1291 | 0.8957 | 3.4707 | 4.2118 | 4.6110 |
| (0, 0.083, −0.333) | −0.1848 | 0.3590 | 0.9527 | 3.6184 | 4.3336 | 4.5965 |
| (0, 0.083, −0.417) | −0.1691 | 0.3343 | 0.9525 | 3.6038 | 4.3469 | 4.6843 |
| (0, 0.083, 0.5) | −0.1544 | 0.3204 | 0.9515 | 3.5982 | 4.3484 | 4.7317 |
| (0, 0.083, −0.25) | −0.1974 | 0.3900 | 0.9515 | 3.6386 | 4.3108 | 4.5009 |
| (0, 0, 0.25) | −0.2402 | 0.3957 | 0.9514 | 3.6509 | 4.3112 | 4.5480 |
| (0, 0.083, 0.417) | −0.1432 | 0.3205 | 0.9500 | 3.6033 | 4.3376 | 4.7360 |
| (0, 0.083, −0.167) | −0.2021 | 0.4197 | 0.9488 | 3.6592 | 4.2819 | 4.4297 |
| (0, 0, 0.167) | −0.2423 | 0.4294 | 0.9480 | 3.6724 | 4.2852 | 4.4559 |
| (0, 0.417, 0.5) | −0.0310 | 0.1439 | 0.8993 | 3.4759 | 4.2440 | 4.6000 |
| (0, 0.083, 0.333) | −0.1382 | 0.3359 | 0.9479 | 3.6177 | 4.3171 | 4.7046 |
| (0, 0.167, −0.25) | −0.0925 | 0.3482 | 0.9457 | 3.6059 | 4.2630 | 4.5225 |
| (0, 0.083, 0.25) | −0.1410 | 0.3645 | 0.9454 | 3.6380 | 4.2913 | 4.6308 |
| (0, 0.083, −0.083) | −0.1967 | 0.4400 | 0.9453 | 3.6746 | 4.2558 | 4.3956 |
| (0, 0.167, −0.167) | −0.1021 | 0.3709 | 0.9452 | 3.6245 | 4.2307 | 4.4734 |
| (0, 0, 0.083) | −0.2437 | 0.4552 | 0.9449 | 3.6884 | 4.2657 | 4.3918 |
| (0, 0.5, 0.333) | −0.0313 | 0.1139 | 0.8983 | 3.4790 | 4.1532 | 4.6703 |
| (0, 0.417, 0.417) | −0.0321 | 0.1369 | 0.8991 | 3.4790 | 4.2300 | 4.6169 |
| (0, 0.417, −0.417) | −0.0224 | 0.1421 | 0.9011 | 3.4790 | 4.2085 | 4.6317 |
| (0, 0.167, −0.333) | −0.0791 | 0.3224 | 0.9445 | 3.5876 | 4.2950 | 4.5964 |
| (0, 0, 0) | −0.2442 | 0.4649 | 0.9437 | 3.6943 | 4.2591 | 4.3681 |
| (0, 0.083, 0.167) | −0.1514 | 0.3989 | 0.9431 | 3.6589 | 4.2651 | 4.5329 |
| (0, 0.167, −0.083) | −0.1029 | 0.3837 | 0.9429 | 3.6384 | 4.2106 | 4.4546 |
| (0, 0.083, 0) | −0.1834 | 0.4435 | 0.9426 | 3.6803 | 4.2426 | 4.4019 |
| (0, 0.167, −0.417) | −0.0663 | 0.2991 | 0.9423 | 3.5743 | 4.3158 | 4.6736 |
| (0, 0.083, 0.083) | −0.1668 | 0.4283 | 0.9418 | 3.6745 | 4.2463 | 4.4501 |
| (0, 0.167, 0.5) | −0.0549 | 0.2821 | 0.9402 | 3.5692 | 4.3209 | 4.7211 |
| (0, 0.167, 0) | −0.0927 | 0.3810 | 0.9397 | 3.6437 | 4.2070 | 4.4716 |
| (0, 0.167, 0.417) | −0.0457 | 0.2746 | 0.9383 | 3.5736 | 4.3112 | 4.7305 |
| (0, 0.25, −0.167) | −0.0347 | 0.2900 | 0.9373 | 3.5804 | 4.1596 | 4.5425 |
| (0, 0.25, −0.083) | −0.0394 | 0.2944 | 0.9372 | 3.5927 | 4.1461 | 4.5330 |
| (0, 0.167, 0.083) | −0.0748 | 0.3620 | 0.9369 | 3.6386 | 4.2178 | 4.5283 |
| (0, 0.167, 0.333) | −0.0406 | 0.2803 | 0.9367 | 3.5867 | 4.2909 | 4.7180 |
| (0, 0.417, −0.333) | −0.0105 | 0.1332 | 0.9046 | 3.4876 | 4.1498 | 4.6667 |
| (0, 0.417, 0.333) | −0.0236 | 0.1210 | 0.9007 | 3.4877 | 4.1814 | 4.6760 |
| (0, 0.167, 0.25) | −0.0436 | 0.3011 | 0.9357 | 3.6053 | 4.2652 | 4.6860 |
| (0, 0.167, 0.167) | −0.0561 | 0.3320 | 0.9356 | 3.6243 | 4.2390 | 4.6135 |
| (0, 0.25, −0.25) | −0.0249 | 0.2770 | 0.9351 | 3.5643 | 4.1917 | 4.5772 |
| (0, 0.25, 0) | −0.0340 | 0.2864 | 0.9346 | 3.5975 | 4.1511 | 4.5569 |
| (0, 0.5, 0.25) | −0.0157 | 0.0915 | 0.9031 | 3.4905 | 4.0940 | 4.7194 |
| (0, 0.25, −0.333) | −0.0158 | 0.2604 | 0.9316 | 3.5484 | 4.2333 | 4.6266 |
| (0, 0.25, 0.083) | −0.0188 | 0.2660 | 0.9306 | 3.5931 | 4.1694 | 4.6159 |
| (0, 0.333, −0.083) | −0.0097 | 0.1897 | 0.9282 | 3.5505 | 4.0774 | 4.6226 |
| (0, 0.25, −0.417) | −0.0099 | 0.2435 | 0.9281 | 3.5369 | 4.2694 | 4.6715 |
| (0, 0.333, 0) | −0.0076 | 0.1782 | 0.9270 | 3.5547 | 4.0829 | 4.6585 |
| (0, 0.25, 0.167) | −0.0016 | 0.2394 | 0.9268 | 3.5807 | 4.1960 | 4.6880 |
| (0, 0.333, −0.167) | −0.0040 | 0.1934 | 0.9261 | 3.5399 | 4.0924 | 4.6166 |
| (0, 0.25, 0.5) | −0.0056 | 0.2284 | 0.9254 | 3.5326 | 4.2870 | 4.6928 |
| (0, 0.333, 0.5) | −0.0047 | 0.1761 | 0.9107 | 3.4989 | 4.2590 | 4.6465 |
| (0, 0.25, 0.25) | 0.0083 | 0.2181 | 0.9243 | 3.5641 | 4.2272 | 4.7181 |
| (0, 0.417, −0.25) | −0.0008 | 0.1206 | 0.9097 | 3.4997 | 4.0929 | 4.6803 |
| (0, 0.417, 0.25) | −0.0079 | 0.0986 | 0.9046 | 3.4999 | 4.1271 | 4.7429 |
| (0, 0.25, 0.417) | 0.0000 | 0.2164 | 0.9238 | 3.5365 | 4.2815 | 4.6992 |
| (0, 0.25, 0.333) | 0.0067 | 0.2109 | 0.9234 | 3.5479 | 4.2583 | 4.7093 |
| (0, 0.333, 0.083) | 0.0036 | 0.1600 | 0.9228 | 3.5510 | 4.1044 | 4.7183 |
| (0, 0.333, −0.25) | 0.0020 | 0.1917 | 0.9218 | 3.5259 | 4.1283 | 4.6326 |
| (0, 0.333, 0.417) | −0.0042 | 0.1655 | 0.9097 | 3.5023 | 4.2540 | 4.6530 |
| (0, 0.5, 0.167) | −0.0006 | 0.0668 | 0.9090 | 3.5025 | 4.0468 | 4.7574 |
| (0, 0.333, −0.417) | −0.0003 | 0.1831 | 0.9132 | 3.5026 | 4.2285 | 4.6583 |
| (0, 0.417, 0) | 0.0027 | 0.0852 | 0.9194 | 3.5253 | 4.0274 | 4.7658 |
| (0, 0.417, −0.083) | 0.0013 | 0.0968 | 0.9190 | 3.5216 | 4.0283 | 4.7163 |
| (0, 0.333, 0.167) | 0.0154 | 0.1432 | 0.9175 | 3.5404 | 4.1371 | 4.7614 |
| (0, 0.333, −0.333) | 0.0033 | 0.1879 | 0.9171 | 3.5124 | 4.1783 | 4.6540 |
| (0, 0.5, 0) | 0.0109 | 0.0421 | 0.9161 | 3.5149 | 4.0063 | 4.8358 |
| (0, 0.417, 0.083) | 0.0091 | 0.0748 | 0.9160 | 3.5220 | 4.0459 | 4.8111 |
| (0, 0.417, −0.167) | 0.0025 | 0.1080 | 0.9151 | 3.5121 | 4.0505 | 4.6900 |
| (0, 0.5, 0.083) | 0.0088 | 0.0481 | 0.9141 | 3.5115 | 4.0167 | 4.7999 |
| (0, 0.333, 0.25) | 0.0147 | 0.1405 | 0.9129 | 3.5261 | 4.1774 | 4.7411 |
| (0, 0.333, 0.333) | 0.0039 | 0.1517 | 0.9103 | 3.5122 | 4.2204 | 4.6913 |
| (0, 0.417, 0.167) | 0.0073 | 0.0785 | 0.9102 | 3.5125 | 4.0803 | 4.7949 |
| (0.062, 0.5, 0.5) | −0.0452 | 0.1240 | 0.8390 | 3.5153 | 4.2417 | 4.6557 |
| (0.062, 0.5, −0.417) | −0.0442 | 0.1228 | 0.8390 | 3.5162 | 4.2358 | 4.6625 |
| (0.062, 0.5, 0.417) | −0.0382 | 0.1153 | 0.8392 | 3.5213 | 4.2043 | 4.6978 |
| (0.062, 0.5, −0.333) | −0.0354 | 0.1116 | 0.8393 | 3.5236 | 4.1916 | 4.7109 |
| (0.062, −0.417, 0.5) | −0.0292 | 0.1358 | 0.8437 | 3.5245 | 4.2432 | 4.6758 |
| (0.062, 0.417, −0.417) | −0.0272 | 0.1353 | 0.8439 | 3.5252 | 4.2358 | 4.6840 |
| (0.062, 0.417, 0.5) | −0.0327 | 0.1338 | 0.8425 | 3.5257 | 4.2505 | 4.6659 |
| (0.062, −0.417, −0.417) | −0.0329 | 0.1321 | 0.8423 | 3.5266 | 4.2474 | 4.6684 |
| (0.062, −0.417, 0.417) | −0.0195 | 0.1315 | 0.8453 | 3.5292 | 4.2022 | 4.7133 |
| (0.062, 0, 0.5) | −0.2283 | 0.3351 | 0.8933 | 3.6777 | 4.3755 | 4.7435 |
| (0.062, 0, −0.417) | −0.2285 | 0.3367 | 0.8933 | 3.6785 | 4.3739 | 4.7384 |
| (0.062, 0, 0.417) | −0.2300 | 0.3473 | 0.8928 | 3.6832 | 4.3645 | 4.7081 |
| (0.062, 0, −0.333) | −0.2306 | 0.3519 | 0.8928 | 3.6852 | 4.3602 | 4.6918 |
| (0.062, 0.417, −0.333) | −0.0167 | 0.1293 | 0.8455 | 3.5314 | 4.1893 | 4.7210 |
| (0.062, −0.083, 0.333) | −0.1894 | 0.3653 | 0.8922 | 3.6770 | 4.3423 | 4.5951 |
| (0.062, 0.083, −0.25) | −0.1928 | 0.3719 | 0.8921 | 3.6792 | 4.3369 | 4.5724 |
| (0.062, 0.083, −0.333) | −0.1771 | 0.3451 | 0.8919 | 3.6706 | 4.3560 | 4.6606 |
| (0.062, −0.083, 0.417) | −0.1730 | 0.3400 | 0.8917 | 3.6688 | 4.3594 | 4.6815 |
| (0.062, 0, 0.333) | −0.2333 | 0.3713 | 0.8915 | 3.6926 | 4.3451 | 4.6319 |
| (0.062, 0, −0.25) | −0.2342 | 0.3782 | 0.8914 | 3.6948 | 4.3397 | 4.6085 |
| (0.062, −0.083, 0.25) | −0.2010 | 0.3944 | 0.8910 | 3.6858 | 4.3197 | 4.5141 |
| (0.062, 0.417, 0.417) | −0.0298 | 0.1235 | 0.8414 | 3.5329 | 4.2241 | 4.6948 |
| (0.062, 0.5, 0.333) | −0.0247 | 0.0975 | 0.8402 | 3.5329 | 4.1492 | 4.7502 |
| (0.062, 0.083, −0.417) | −0.1605 | 0.3261 | 0.8905 | 3.6653 | 4.3653 | 4.7288 |
| (0.062, 0.083, −0.167) | −0.2023 | 0.4009 | 0.8904 | 3.6877 | 4.3140 | 4.4966 |
| (0.062, −0.083, 0.5) | −0.1569 | 0.3233 | 0.8902 | 3.6647 | 4.3656 | 4.7395 |
| (0.062, 0, 0.25) | −0.2374 | 0.4024 | 0.8893 | 3.7016 | 4.3237 | 4.5410 |
| (0.062, 0, −0.167) | −0.2383 | 0.4098 | 0.8889 | 3.7032 | 4.3189 | 4.5194 |
| (0.062, 0.083, 0.5) | −0.1466 | 0.3183 | 0.8887 | 3.6660 | 4.3615 | 4.7540 |
| (0.062, −0.417, −0.333) | −0.0277 | 0.1197 | 0.8414 | 3.5354 | 4.2135 | 4.7072 |
| (0.062, −0.083, −0.417) | −0.1440 | 0.3184 | 0.8884 | 3.6670 | 4.3586 | 4.7538 |
| (0.062, −0.083, 0.167) | −0.2028 | 0.4200 | 0.8881 | 3.6928 | 4.2990 | 4.4582 |
| (0.062, 0.5, −0.25) | −0.0209 | 0.0921 | 0.8407 | 3.5363 | 4.1357 | 4.7601 |
| (0.062, 0.083, −0.083) | −0.2014 | 0.4245 | 0.8871 | 3.6942 | 4.2948 | 4.4485 |
| (0.062, 0.083, 0.417) | −0.1377 | 0.3237 | 0.8867 | 3.6731 | 4.3459 | 4.7412 |
| (0.062, 0, 0.167) | −0.2408 | 0.4323 | 0.8866 | 3.7071 | 4.3078 | 4.4645 |
| (0.062, −0.167, 0.25) | −0.1008 | 0.3499 | 0.8865 | 3.6532 | 4.2694 | 4.5517 |
| (0.062, −0.083, −0.333) | −0.1367 | 0.3270 | 0.8865 | 3.6754 | 4.3406 | 4.7327 |
| (0.062, 0, −0.083) | −0.2415 | 0.4379 | 0.8862 | 3.7077 | 4.3054 | 4.4489 |
| (0.062, 0.167, −0.25) | −0.0910 | 0.3317 | 0.8861 | 3.6457 | 4.2918 | 4.5954 |
| (0.062, 0.167, −0.167) | −0.1033 | 0.3548 | 0.8860 | 3.6559 | 4.2625 | 4.5384 |
| (0.062, −0.167, 0.333) | −0.0876 | 0.3262 | 0.8859 | 3.6432 | 4.2993 | 4.6137 |
| (0.062, 0, 0.083) | −0.2429 | 0.4514 | 0.8846 | 3.7089 | 4.3024 | 4.4161 |
| (0.062, −0.167, 0.167) | −0.1084 | 0.3688 | 0.8846 | 3.6632 | 4.2461 | 4.5122 |
| (0.062, 0, 0) | −0.2432 | 0.4536 | 0.8844 | 3.7090 | 4.3022 | 4.4100 |
| (0.062, 0.083, 0.333) | −0.1362 | 0.3428 | 0.8844 | 3.6843 | 4.3233 | 4.6940 |
| (0.062, −0.083, 0.083) | −0.1944 | 0.4339 | 0.8844 | 3.6980 | 4.2846 | 4.4359 |
| (0.062, −0.083, −0.25) | −0.1372 | 0.3491 | 0.8843 | 3.6870 | 4.3173 | 4.6761 |
| (0.062, −0.417, 0.333) | −0.0084 | 0.1216 | 0.8474 | 3.5397 | 4.1476 | 4.7371 |
| (0.062, 0.167, −0.333) | −0.0769 | 0.3084 | 0.8841 | 3.6370 | 4.3189 | 4.6679 |
| (0.062, −0.167, 0.417) | −0.0737 | 0.3036 | 0.8836 | 3.6352 | 4.3241 | 4.6864 |
| (0.062, 0.083, 0) | −0.1908 | 0.4347 | 0.8834 | 3.6990 | 4.2820 | 4.4361 |
| (0.062, 0.167, −0.083) | −0.1085 | 0.3717 | 0.8834 | 3.6656 | 4.2422 | 4.5054 |
| (0.062, −0.083, −0.167) | −0.1460 | 0.3800 | 0.8823 | 3.6972 | 4.2946 | 4.5907 |
| (0.062, 0.083, 0.25) | −0.1430 | 0.3723 | 0.8822 | 3.6953 | 4.2999 | 4.6131 |
| (0.062, −0.083, 0) | −0.1789 | 0.4307 | 0.8817 | 3.7016 | 4.2767 | 4.4539 |
| (0.062, 0.167, −0.417) | −0.0641 | 0.2892 | 0.8812 | 3.6324 | 4.3334 | 4.7301 |
| (0.062, −0.083, −0.083) | −0.1611 | 0.4107 | 0.8811 | 3.7021 | 4.2794 | 4.5093 |
| (0.062, 0.083, 0.083) | −0.1742 | 0.4273 | 0.8810 | 3.7022 | 4.2763 | 4.4645 |
| (0.062, 0.083, 0.167) | −0.1568 | 0.4040 | 0.8808 | 3.7016 | 4.2822 | 4.5280 |
| (0.062, 0.417, −0.25) | −0.0061 | 0.1186 | 0.8478 | 3.5431 | 4.1345 | 4.7380 |
| (0.062, −0.167, 0.083) | −0.1054 | 0.3764 | 0.8807 | 3.6720 | 4.2348 | 4.5010 |
| (0.062, −0.167, 0.5) | −0.0613 | 0.2858 | 0.8806 | 3.6319 | 4.3344 | 4.7403 |
| (0.062, 0.167, 0) | −0.1025 | 0.3758 | 0.8792 | 3.6739 | 4.2338 | 4.5029 |
| (0.062, 0.417, 0.333) | −0.0180 | 0.1051 | 0.8414 | 3.5456 | 4.1764 | 4.7522 |
| (0.062, 0.167, 0.5) | −0.0533 | 0.2767 | 0.8782 | 3.6340 | 4.3314 | 4.7548 |
| (0.062, −0.167, −0.417) | −0.0511 | 0.2752 | 0.8778 | 3.6352 | 4.3286 | 4.7552 |
| (0.062, −0.25, 0.25) | −0.0343 | 0.2756 | 0.8765 | 3.6137 | 4.1988 | 4.6169 |
| (0.062, −0.167, 0) | −0.0914 | 0.3682 | 0.8765 | 3.6780 | 4.2343 | 4.5256 |
| (0.062, 0.25, −0.167) | −0.0368 | 0.2785 | 0.8764 | 3.6170 | 4.1915 | 4.6062 |
| (0.062, −0.25, 0.167) | −0.0434 | 0.2860 | 0.8764 | 3.6263 | 4.1754 | 4.5870 |
| (0.062, 0.5, 0.25) | −0.0088 | 0.0740 | 0.8426 | 3.5479 | 4.0964 | 4.7871 |
| (0.062, 0.167, 0.417) | −0.0452 | 0.2739 | 0.8756 | 3.6423 | 4.3159 | 4.7480 |
| (0.062, 0.25, −0.083) | −0.0446 | 0.2870 | 0.8755 | 3.6295 | 4.1723 | 4.5818 |
| (0.062, −0.167, −0.333) | −0.0441 | 0.2752 | 0.8754 | 3.6449 | 4.3106 | 4.7436 |
| (0.062, 0.167, 0.083) | −0.0864 | 0.3638 | 0.8751 | 3.6788 | 4.2358 | 4.5373 |
| (0.062, −0.417, −0.25) | −0.0141 | 0.0997 | 0.8419 | 3.5490 | 4.1642 | 4.7666 |
| (0.062, 0.25, −0.25) | −0.0264 | 0.2642 | 0.8748 | 3.6049 | 4.2253 | 4.6489 |
| (0.062, −0.25, 0.333) | −0.0243 | 0.2608 | 0.8744 | 3.6020 | 4.2350 | 4.6624 |
| (0.062, −0.25, 0.083) | −0.0452 | 0.2867 | 0.8737 | 3.6374 | 4.1689 | 4.5818 |
| (0.062, −0.167, −0.25) | −0.0441 | 0.2890 | 0.8736 | 3.6584 | 4.2867 | 4.7167 |
| (0.062, −0.167, −0.083) | −0.0717 | 0.3454 | 0.8736 | 3.6782 | 4.2438 | 4.5855 |
| (0.062, 0.167, 0.333) | −0.0430 | 0.2843 | 0.8735 | 3.6553 | 4.2929 | 4.7251 |
| (0.062, −0.167, −0.167) | −0.0538 | 0.3153 | 0.8728 | 3.6710 | 4.2626 | 4.6621 |
| (0.062, 0.167, 0.167) | −0.0665 | 0.3384 | 0.8726 | 3.6773 | 4.2479 | 4.6042 |
| (0.062, −0.333, 0.5) | −0.0073 | 0.1735 | 0.8544 | 3.5514 | 4.2604 | 4.7100 |

BoltzTraP2 returned 0.9559 eV for the valence band's top and 3.4679 eV for the conduction band's bottom. Their difference is a gap of 2.512 eV, against 2.517 eV in the run that relaxed the cell, which had rVV10 and other settings. A semilocal gap is too narrow, and a hybrid functional widens it by mixing in exact exchange. In separate runs in our DFT code, the dielectric-dependent hybrid of r²SCAN made this state's gap 1.055 eV wider than r²SCAN did, so for transport the two sides were moved that much further apart. That matters only for carriers that heat excites across it, and leaves the masses as they are.

A series can swing between its points, so 40 further k-points beside the edges were calculated and kept out of the fit:

| k | V1 calculated | V1 fitted | C1 calculated | C1 fitted |
| --- | --- | --- | --- | --- |
| (0.004, −0.012, 0.159) | 0.9478 | 0.9478 | 3.6743 | 3.6743 |
| (−0.02, −0.009, 0.185) | 0.9434 | 0.9435 | 3.6691 | 3.6691 |
| (−0.012, 0.032, 0.12) | 0.9428 | 0.9428 | 3.6803 | 3.6804 |
| (−0.051, 0.059, 0.205) | 0.9053 | 0.9053 | 3.6826 | 3.6828 |
| (0.004, −0.012, 0.326) | 0.9538 | 0.9539 | 3.6320 | 3.6321 |
| (−0.02, −0.009, 0.352) | 0.9485 | 0.9484 | 3.6301 | 3.6302 |
| (−0.012, 0.032, 0.286) | 0.9488 | 0.9489 | 3.6401 | 3.6401 |
| (−0.051, 0.059, 0.371) | 0.9097 | 0.9096 | 3.6562 | 3.6562 |
| (0.004, −0.012, 0.493) | 0.9556 | 0.9556 | 3.6095 | 3.6095 |
| (−0.02, −0.009, −0.481) | 0.9493 | 0.9493 | 3.6169 | 3.6169 |
| (−0.012, 0.032, 0.453) | 0.9524 | 0.9524 | 3.6117 | 3.6116 |
| (−0.051, 0.059, −0.462) | 0.9122 | 0.9122 | 3.6512 | 3.6512 |
| (0.004, 0.155, −0.341) | 0.9456 | 0.9456 | 3.5912 | 3.5912 |
| (−0.02, 0.158, −0.315) | 0.9400 | 0.9401 | 3.6025 | 3.6026 |
| (−0.012, 0.199, −0.38) | 0.9363 | 0.9363 | 3.5680 | 3.5680 |
| (−0.051, 0.226, −0.295) | 0.8981 | 0.8981 | 3.6035 | 3.6036 |
| (0.004, 0.155, −0.174) | 0.9459 | 0.9459 | 3.6285 | 3.6285 |
| (−0.02, 0.158, −0.148) | 0.9390 | 0.9391 | 3.6376 | 3.6377 |
| (−0.012, 0.199, −0.214) | 0.9403 | 0.9404 | 3.6011 | 3.6011 |
| (−0.051, 0.226, −0.129) | 0.8981 | 0.8981 | 3.6296 | 3.6296 |
| (0.004, 0.322, 0.326) | 0.9120 | 0.9120 | 3.5183 | 3.5183 |
| (−0.02, 0.325, 0.352) | 0.9052 | 0.9051 | 3.5172 | 3.5172 |
| (−0.012, 0.365, 0.286) | 0.9049 | 0.9049 | 3.5096 | 3.5096 |
| (−0.051, 0.392, 0.371) | 0.8625 | 0.8624 | 3.5212 | 3.5213 |
| (0.004, 0.322, 0.493) | 0.9123 | 0.9123 | 3.5034 | 3.5034 |
| (−0.02, 0.325, −0.481) | 0.9071 | 0.9069 | 3.5078 | 3.5078 |
| (−0.012, 0.365, 0.453) | 0.9030 | 0.9029 | 3.4913 | 3.4913 |
| (−0.051, 0.392, −0.462) | 0.8653 | 0.8652 | 3.5159 | 3.5159 |
| (0.004, 0.488, 0.159) | 0.9091 | 0.9091 | 3.5041 | 3.5041 |
| (−0.02, 0.491, 0.185) | 0.9002 | 0.9002 | 3.5042 | 3.5042 |
| (−0.012, −0.468, 0.12) | 0.9105 | 0.9105 | 3.5111 | 3.5110 |
| (−0.051, −0.441, 0.205) | 0.8664 | 0.8664 | 3.5319 | 3.5320 |
| (0.004, 0.488, 0.326) | 0.8983 | 0.8983 | 3.4804 | 3.4805 |
| (−0.02, 0.491, 0.352) | 0.8912 | 0.8910 | 3.4806 | 3.4807 |
| (−0.012, −0.468, 0.286) | 0.8996 | 0.8996 | 3.4876 | 3.4876 |
| (−0.051, −0.441, 0.371) | 0.8607 | 0.8606 | 3.5084 | 3.5084 |
| (0.004, 0.488, 0.493) | 0.8947 | 0.8947 | 3.4681 | 3.4682 |
| (−0.02, 0.491, −0.481) | 0.8893 | 0.8892 | 3.4730 | 3.4730 |
| (−0.012, −0.468, 0.453) | 0.8937 | 0.8937 | 3.4715 | 3.4715 |
| (−0.051, −0.441, −0.462) | 0.8585 | 0.8584 | 3.5066 | 3.5067 |

Over all the bands, weighted by how near each level is to its edge, the root mean square miss is 0.1 meV. The series doesn't overshoot the calculated edges.

### Valleys and band edges

A valley is a minimum of a band's distance from the gap. Minima with a barrier of under 15 meV between them count as one valley, which is placed at a point of symmetry if it holds one, and its depth is that of its lowest point. These lie within 0.3 eV of their edge. Copies are those that symmetry makes, less any that are joined in that way, and more copies or bands hold more carriers at the same energy.

| Carriers | k | Depth (eV) | Copies | Bands |
| --- | --- | --- | --- | --- |
| holes | (0, 0, 0.5) | 0.000 | 1 | 1 |
| electrons | (0, 0.5, 0.5) | 0.000 | 1 | 1 |

The highest valence band is 0.63 eV wide among the calculated points, and the lowest conduction band 1.00 eV.

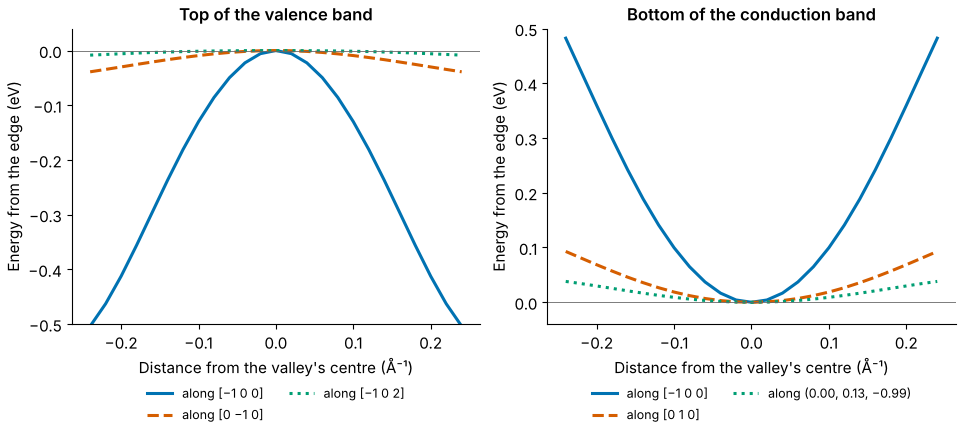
The interpolated bands of CsAl3HgH12 (S21) near each edge, in r²SCAN, along the three principal axes of that side's conductivity. Thick lines are the band at the edge, and thin ones any of the next three that come into view. The two panels have their own scales.

The band at the holes' edge, in eV from that edge, through k = (0, 0, 0.5):

| Distance (Å⁻¹) | Along [−1 0 0] | Along [0 −1 0] | Along [−1 0 2] |
| --- | --- | --- | --- |
| −0.24 | −0.5038 | −0.0389 | −0.0084 |
| −0.22 | −0.4628 | −0.0345 | −0.0072 |
| −0.20 | −0.4125 | −0.0300 | −0.0059 |
| −0.18 | −0.3559 | −0.0254 | −0.0047 |
| −0.16 | −0.2964 | −0.0210 | −0.0036 |
| −0.14 | −0.2371 | −0.0167 | −0.0027 |
| −0.12 | −0.1809 | −0.0128 | −0.0019 |
| −0.10 | −0.1300 | −0.0092 | −0.0013 |
| −0.08 | −0.0858 | −0.0061 | −0.0008 |
| −0.06 | −0.0496 | −0.0035 | −0.0005 |
| −0.04 | −0.0225 | −0.0016 | −0.0002 |
| −0.02 | −0.0057 | −0.0004 | −0.0001 |
| 0.00 | 0.0000 | 0.0000 | 0.0000 |
| 0.02 | −0.0057 | −0.0004 | −0.0001 |
| 0.04 | −0.0225 | −0.0016 | −0.0002 |
| 0.06 | −0.0496 | −0.0035 | −0.0005 |
| 0.08 | −0.0858 | −0.0061 | −0.0008 |
| 0.10 | −0.1300 | −0.0092 | −0.0013 |
| 0.12 | −0.1809 | −0.0128 | −0.0019 |
| 0.14 | −0.2371 | −0.0167 | −0.0027 |
| 0.16 | −0.2964 | −0.0210 | −0.0036 |
| 0.18 | −0.3559 | −0.0254 | −0.0047 |
| 0.20 | −0.4125 | −0.0300 | −0.0059 |
| 0.22 | −0.4628 | −0.0345 | −0.0072 |
| 0.24 | −0.5038 | −0.0389 | −0.0084 |

Its rise is its mean move away from the gap at ±0.04 Å⁻¹, and a parabola has m/mₑ = 3.81 eV Å² × k² over that rise. These masses are the fitted series' at this one point, and the next section's average over all the warm carriers.

| Along | Rise (meV) | Mass (mₑ) |
| --- | --- | --- |
| [−1 0 0] | 22.50 | 0.27 |
| [0 −1 0] | 1.60 | 3.8 |
| [−1 0 2] | 0.20 | flat |

The band at the electrons' edge, in eV from that edge, through k = (0, 0.5, 0.5):

| Distance (Å⁻¹) | Along [−1 0 0] | Along [0 1 0] | Along (0.00, 0.13, −0.99) |
| --- | --- | --- | --- |
| −0.24 | 0.4826 | 0.0928 | 0.0380 |
| −0.22 | 0.4213 | 0.0806 | 0.0340 |
| −0.20 | 0.3597 | 0.0685 | 0.0297 |
| −0.18 | 0.2994 | 0.0569 | 0.0253 |
| −0.16 | 0.2420 | 0.0458 | 0.0208 |
| −0.14 | 0.1888 | 0.0357 | 0.0165 |
| −0.12 | 0.1411 | 0.0265 | 0.0125 |
| −0.10 | 0.0996 | 0.0186 | 0.0089 |
| −0.08 | 0.0648 | 0.0120 | 0.0057 |
| −0.06 | 0.0370 | 0.0068 | 0.0032 |
| −0.04 | 0.0166 | 0.0030 | 0.0014 |
| −0.02 | 0.0041 | 0.0007 | 0.0003 |
| 0.00 | −0.0001 | −0.0001 | −0.0001 |
| 0.02 | 0.0041 | 0.0007 | 0.0003 |
| 0.04 | 0.0166 | 0.0030 | 0.0014 |
| 0.06 | 0.0370 | 0.0068 | 0.0032 |
| 0.08 | 0.0648 | 0.0120 | 0.0057 |
| 0.10 | 0.0996 | 0.0186 | 0.0089 |
| 0.12 | 0.1411 | 0.0265 | 0.0125 |
| 0.14 | 0.1888 | 0.0357 | 0.0165 |
| 0.16 | 0.2420 | 0.0458 | 0.0208 |
| 0.18 | 0.2994 | 0.0569 | 0.0253 |
| 0.20 | 0.3597 | 0.0685 | 0.0297 |
| 0.22 | 0.4213 | 0.0806 | 0.0340 |
| 0.24 | 0.4826 | 0.0928 | 0.0380 |

Its rises and masses are found in the same way.

| Along | Rise (meV) | Mass (mₑ) |
| --- | --- | --- |
| [−1 0 0] | 16.70 | 0.37 |
| [0 1 0] | 3.10 | 2.0 |
| (0.00, 0.13, −0.99) | 1.50 | 4.1 |

### Effective masses

The mass that counts for conduction averages over every valley and band that the carriers occupy. With one time τ between collisions, σ = ne²τ/m, so the calculated σ/τ and n give the tensor 1/m without any knowledge of τ.

For holes at 300 K, BoltzTraP2 returned these densities and conductivities, with σ/τ in 10¹⁶ S/(m s):

| Fermi level into the band (eV) | Holes per cm³ | xx | xy | xz | yy | yz | zz |
| --- | --- | --- | --- | --- | --- | --- | --- |
| −0.240 | 1.31×10¹⁶ | 0.1276 | 0.0000 | 0.0002 | 0.0029 | −0.0001 | 0.0004 |
| −0.220 | 2.83×10¹⁶ | 0.2766 | 0.0000 | 0.0003 | 0.0062 | −0.0003 | 0.0008 |
| −0.200 | 6.14×10¹⁶ | 0.5995 | 0.0000 | 0.0007 | 0.0134 | −0.0006 | 0.0017 |
| −0.180 | 1.33×10¹⁷ | 1.2991 | 0.0000 | 0.0016 | 0.0291 | −0.0014 | 0.0037 |
| −0.160 | 2.88×10¹⁷ | 2.8148 | 0.0000 | 0.0035 | 0.0629 | −0.0030 | 0.0080 |
| −0.140 | 6.24×10¹⁷ | 6.0954 | 0.0000 | 0.0076 | 0.1362 | −0.0065 | 0.0174 |
| −0.120 | 1.35×10¹⁸ | 13.1843 | 0.0000 | 0.0164 | 0.2943 | −0.0141 | 0.0376 |
| −0.100 | 2.91×10¹⁸ | 28.4472 | 0.0000 | 0.0354 | 0.6333 | −0.0303 | 0.0810 |
| −0.080 | 6.26×10¹⁸ | 61.0576 | 0.0000 | 0.0760 | 1.3519 | −0.0642 | 0.1729 |
| −0.060 | 1.33×10¹⁹ | 129.6200 | −0.0006 | 0.1613 | 2.8370 | −0.1328 | 0.3629 |
| −0.040 | 2.76×10¹⁹ | 269.1810 | −0.0034 | 0.3353 | 5.7533 | −0.2619 | 0.7366 |
| −0.020 | 5.52×10¹⁹ | 536.5870 | −0.0153 | 0.6692 | 10.9461 | −0.4730 | 1.4054 |

Between those rows, the 1.0×10¹⁷ holes per cm³ of a net doping of 10¹⁷ have this σ/τ, in the same unit:

```
    0.9765     0.0000     0.0012
    0.0000     0.0218    -0.0010
    0.0012    -0.0010     0.0028
```

Dividing by ne²/mₑ = 0.2818, also in that unit, gives 1/m in 1/mₑ:

```
    3.465     0.000     0.004
    0.000     0.078    -0.004
    0.004    -0.004     0.010
```

Its principal masses are 0.29 along [1 0 0], 13 along [0 1 0] and over 30 along [−1 0 2]. The conductivity mass of grains side by side is their harmonic mean, 0.844 mₑ. The Fermi level lies 0.187 eV from the edge, inside the gap, where one parabolic band of free electrons would hold 1.78×10¹⁶ per cm³. The density-of-states mass is therefore (1.00×10¹⁷/1.78×10¹⁶)^(2/3) = 3.15 mₑ.

With four different tenths of the k-points left out of the fit, though never the two at the edges, the conductivity mass is 0.8445, 0.8442, 0.8441 and 0.8445. Its largest change, 3.5×10⁻⁴ mₑ, is taken as the error from the sampling.

For electrons at 300 K, BoltzTraP2 returned these densities and conductivities, with σ/τ in 10¹⁶ S/(m s):

| Fermi level into the band (eV) | Electrons per cm³ | xx | xy | xz | yy | yz | zz |
| --- | --- | --- | --- | --- | --- | --- | --- |
| −0.210 | 1.41×10¹⁶ | 0.1143 | −0.0001 | 0.0001 | 0.0185 | 0.0018 | 0.0055 |
| −0.190 | 3.06×10¹⁶ | 0.2478 | −0.0003 | 0.0003 | 0.0402 | 0.0038 | 0.0120 |
| −0.170 | 6.64×10¹⁶ | 0.5369 | −0.0006 | 0.0006 | 0.0871 | 0.0083 | 0.0260 |
| −0.150 | 1.44×10¹⁷ | 1.1632 | −0.0012 | 0.0012 | 0.1887 | 0.0179 | 0.0563 |
| −0.130 | 3.12×10¹⁷ | 2.5184 | −0.0026 | 0.0026 | 0.4085 | 0.0387 | 0.1219 |
| −0.110 | 6.73×10¹⁷ | 5.4451 | −0.0056 | 0.0057 | 0.8830 | 0.0836 | 0.2632 |
| −0.090 | 1.45×10¹⁸ | 11.7385 | −0.0121 | 0.0122 | 1.9029 | 0.1801 | 0.5661 |
| −0.070 | 3.11×10¹⁸ | 25.1497 | −0.0258 | 0.0262 | 4.0736 | 0.3850 | 1.2068 |
| −0.050 | 6.58×10¹⁸ | 53.2046 | −0.0544 | 0.0555 | 8.6030 | 0.8109 | 2.5265 |
| −0.030 | 1.36×10¹⁹ | 109.8260 | −0.1113 | 0.1150 | 17.6965 | 1.6592 | 5.1076 |
| −0.010 | 2.68×10¹⁹ | 217.1580 | −0.2169 | 0.2287 | 34.7554 | 3.2273 | 9.7133 |
| +0.010 | 4.97×10¹⁹ | 402.3920 | −0.3918 | 0.4283 | 63.6251 | 5.8170 | 16.8628 |
| +0.030 | 8.49×10¹⁹ | 687.1020 | −0.6437 | 0.7424 | 106.4940 | 9.5368 | 26.1990 |

Between those rows, the 1.0×10¹⁷ electrons per cm³ of a net doping of 10¹⁷ have this σ/τ, in the same unit:

```
    0.8085    -0.0008     0.0008
   -0.0008     0.1311     0.0124
    0.0008     0.0124     0.0391
```

Dividing by ne²/mₑ = 0.2818, also in that unit, gives 1/m in 1/mₑ:

```
    2.869    -0.003     0.003
   -0.003     0.465     0.044
    0.003     0.044     0.139
```

Its principal masses are 0.35 along [1 0 0], 2.1 along [0 1 0] and 7.5 along (0.00, −0.13, 0.99). The conductivity mass of grains side by side is their harmonic mean, 0.864 mₑ. The Fermi level lies 0.159 eV from the edge, inside the gap, where one parabolic band of free electrons would hold 5.26×10¹⁶ per cm³. The density-of-states mass is therefore (1.00×10¹⁷/5.26×10¹⁶)^(2/3) = 1.53 mₑ.

With four different tenths of the k-points left out of the fit, though never the two at the edges, the conductivity mass is 0.8632, 0.8638, 0.8640 and 0.8637. Its largest change, 5.8×10⁻⁴ mₑ, is taken as the error from the sampling. BoltzTraP2's four fits and sums, for both carriers, took 9 s on 4 CPUs (AMD EPYC).

Hotter carriers reach further from the edge, where a band is no longer a parabola and other valleys begin:

| Carriers | T (K) | Lightest | Middle | Heaviest | Conductivity mass | Density-of-states mass |
| --- | --- | --- | --- | --- | --- | --- |
| holes | 300 | 0.289 | 12.9 | over 30 | 0.844 | 3.15 |
| holes | 600 | 0.307 | 22.9 | over 30 | 0.907 | 2.59 |
| holes | 900 | 0.333 | 27.6 | over 30 | 0.985 | 2.22 |
| electrons | 300 | 0.349 | 2.12 | 7.52 | 0.864 | 1.53 |
| electrons | 600 | 0.362 | 2.72 | 12.1 | 0.934 | 1.53 |
| electrons | 900 | 0.386 | 3.57 | 16.6 | 1.02 | 1.49 |

### The undoped crystal

A band holds carriers as N = 2(m kT/2πħ²)^(3/2) levels at its edge would, with m the density-of-states mass above. Heat then excites nᵢ = √(N_c N_v) exp(−E_g/2kT) of each kind. The gap is 2.512 + 1.055 = 3.567 eV, with the correction from the dielectric-dependent hybrid of r²SCAN, and is kept at its value for atoms at rest. Hybrids differ in how much exact exchange they mix in, and so in the gap. In the calculation of this polymorph's optics, HSE06 widens it by 2.660 − 2.477 = 0.183 eV. That would multiply nᵢ at 300 K by exp((1.055 − 0.183) eV/2kT), which is about 2.1×10⁷, and shows how uncertain nᵢ is.

| T (K) | N_c (per cm³) | N_v (per cm³) | E_g/2kT | nᵢ (per cm³) | Fermi level above the valence top (eV) |
| --- | --- | --- | --- | --- | --- |
| 300 | 4.77×10¹⁹ | 1.41×10²⁰ | 68.99 | 8.94×10⁻¹¹ | 1.797 |
| 600 | 1.34×10²⁰ | 2.96×10²⁰ | 34.49 | 2.08×10⁵ | 1.804 |
| 900 | 2.36×10²⁰ | 4.32×10²⁰ | 23.00 | 3.29×10¹⁰ | 1.807 |

### The Hall effect

With one kind of carrier alone, a Hall measurement gives n/r in place of the carriers' density n. With one time between collisions, the factor r is 1 for a single parabolic band, and departs from it where bands are warped or where light and heavy carriers conduct together. The sums were taken on a mesh of 99×63×55. For each carrier, S is the sum of v²(−∂f/∂E) along an axis, in 1/mₑ, and A is that of the slopes times the band's curvature in the plane of two axes, in 1/mₑ². For a field along axis 3, r₃ = A₁₂/(S₁S₂), and likewise for the others. None is given where the carriers would have to move along an axis with a mass over 3, since they would hop. A time that changes with energy would raise r. The fit and these sums took 5 s on 16 CPUs (AMD EPYC).

For electrons, axes 1, 2 and 3 lie along [−1 0 0], [0 1 0] and (0.00, 0.13, −0.99).

| T (K) | Per cm³ | S₁ | S₂ | S₃ | A₂₃ | A₁₃ | A₁₂ | r₃ |
| --- | --- | --- | --- | --- | --- | --- | --- | --- |
| 300 | 10¹⁷ | 2.869 | 0.4712 | 0.1330 | 0.05594 | 0.3618 | 1.329 | 0.98 |
| 300 | 10¹⁹ | 2.870 | 0.4690 | 0.1292 | 0.05352 | 0.3506 | 1.322 | 0.98 |
| 300 | 10²⁰ | 2.871 | 0.4453 | 0.1010 | 0.03510 | 0.2682 | 1.245 | 0.97 |
| 600 | 10¹⁷ | 2.763 | 0.3669 | 0.08267 | 0.02419 | 0.2183 | 0.9876 | 0.97 |
| 600 | 10¹⁹ | 2.761 | 0.3642 | 0.08137 | 0.02337 | 0.2146 | 0.9786 | 0.97 |
| 600 | 10²⁰ | 2.732 | 0.3384 | 0.07093 | 0.01685 | 0.1850 | 0.8941 | 0.97 |
| 900 | 10¹⁷ | 2.588 | 0.2800 | 0.06020 | 0.01273 | 0.1469 | 0.7145 | 0.99 |
| 900 | 10¹⁹ | 2.584 | 0.2778 | 0.05955 | 0.01237 | 0.1449 | 0.7076 | 0.99 |
| 900 | 10²⁰ | 2.548 | 0.2578 | 0.05408 | 0.009471 | 0.1281 | 0.6442 | 0.98 |

### Limits

A mass's error bar is its largest change when a tenth of the k-points is left out of the fit. That covers the sampling alone, and not the functional or the model. Along [0 1 0] and [−1 0 2] the holes' mass is over 3, so their motion that way would be by hopping, and band transport's values along it aren't to be believed. Along (0.00, −0.13, 0.99) the electrons' mass is over 3, so their motion that way would be by hopping, and band transport's values along it aren't to be believed. Spin–orbit coupling is left out of S21, though heavy elements make up much of a band edge in the run that relaxed the cell, so that side's mass is uncertain. No Boltzmann mobility is given. It would need the static permittivity and the elastic constants of this cell from DFT. Whether the crystal can be doped is a question for its defects.

## Thermoelectric transport in CsAl3HgH12 (S21)

The bands are VASP's, in r²SCAN, with a Hubbard U where the polymorph has one.

The values are those of state S21, which stands for the polymorph. The bands, and any rates of scattering, are those of the calculation of the carriers.

### From the bands alone

The Seebeck coefficient S is the mean entropy that a carrier takes with it, over its charge. It depends on how the time between collisions changes with energy, and not on its size, so with few carriers, all of one kind, the bands nearly settle it. Rigid bands are filled to each doping. Two simple models show how much it hangs on the scattering: one time for all carriers, and a rate in proportion to the density of states, as sound waves give. σ/τ is the conductivity for each second of that one time. A mean S is tr(σS)/tr σ, in which each direction counts by its conductivity, so off-diagonal terms can put it outside the three entries shown. The second model's rate can turn the sign of S, which is that model's doing and no prediction. Where heat excites about as many carriers as the doping gives, electrons and holes cancel in S, which then hangs on the gap and on the ratio of their times.

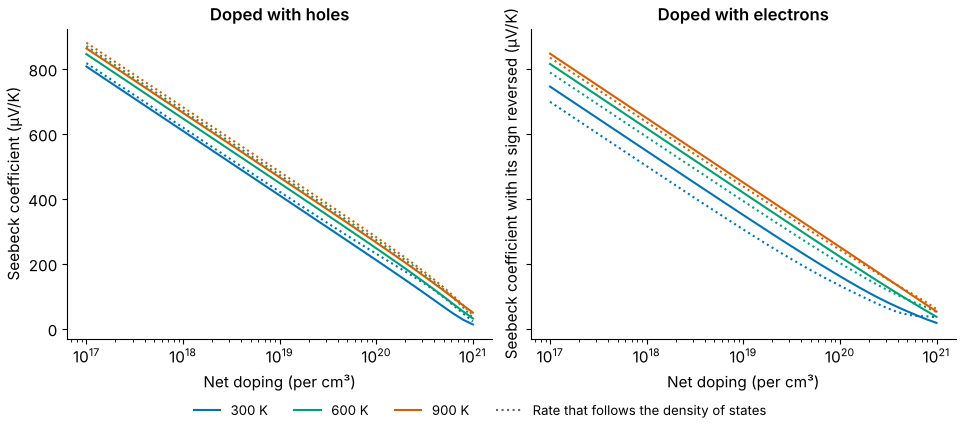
The Seebeck coefficient of CsAl3HgH12 (S21) from its bands alone, for grains side by side. Solid lines give every carrier the same time between collisions, and dotted ones a rate of scattering in proportion to the density of states.

With holes, BoltzTraP2's sums give the following, with S in μV/K:

| T (K) | Net doping per cm³ | Fermi level into the band (eV) | S xx | S yy | S zz | Mean S | Mean S in the second model | σ/τ (S/(m s)) |
| --- | --- | --- | --- | --- | --- | --- | --- | --- |
| 300 | 10¹⁷ | −0.187 | +809 | +747 | +749 | +807 | +818 | 3.34×10¹⁵ |
| 300 | 3×10¹⁷ | −0.159 | +714 | +652 | +655 | +713 | +723 | 1.00×10¹⁶ |
| 300 | 10¹⁸ | −0.128 | +610 | +548 | +551 | +609 | +619 | 3.34×10¹⁶ |
| 300 | 3×10¹⁸ | −0.099 | +516 | +453 | +456 | +514 | +525 | 1.00×10¹⁷ |
| 300 | 10¹⁹ | −0.068 | +412 | +349 | +352 | +410 | +422 | 3.33×10¹⁷ |
| 300 | 3×10¹⁹ | −0.038 | +317 | +253 | +257 | +316 | +329 | 9.98×10¹⁷ |
| 300 | 10²⁰ | −0.001 | +213 | +145 | +149 | +211 | +231 | 3.30×10¹⁸ |
| 300 | 3×10²⁰ | +0.045 | +115 | +38 | +39 | +114 | +143 | 9.62×10¹⁸ |
| 300 | 10²¹ | +0.197 | +13 | +16 | +75 | +13 | +23 | 2.60×10¹⁹ |
| 600 | 10¹⁷ | −0.413 | +846 | +793 | +805 | +845 | +870 | 3.11×10¹⁵ |
| 600 | 3×10¹⁷ | −0.356 | +752 | +698 | +710 | +751 | +776 | 9.32×10¹⁵ |
| 600 | 10¹⁸ | −0.294 | +648 | +595 | +606 | +647 | +672 | 3.11×10¹⁶ |
| 600 | 3×10¹⁸ | −0.237 | +553 | +500 | +511 | +552 | +577 | 9.32×10¹⁶ |
| 600 | 10¹⁹ | −0.174 | +449 | +396 | +408 | +448 | +473 | 3.10×10¹⁷ |
| 600 | 3×10¹⁹ | −0.116 | +354 | +301 | +313 | +353 | +378 | 9.29×10¹⁷ |
| 600 | 10²⁰ | −0.047 | +248 | +197 | +211 | +248 | +273 | 3.07×10¹⁸ |
| 600 | 3×10²⁰ | +0.029 | +148 | +107 | +129 | +148 | +173 | 8.94×10¹⁸ |
| 600 | 10²¹ | +0.199 | +30 | +194 | +225 | +32 | +34 | 2.43×10¹⁹ |
| 900 | 10¹⁷ | −0.649 | +863 | +886 | +924 | +863 | +881 | 2.86×10¹⁵ |
| 900 | 3×10¹⁷ | −0.564 | +768 | +791 | +830 | +768 | +786 | 8.58×10¹⁵ |
| 900 | 10¹⁸ | −0.471 | +664 | +688 | +726 | +665 | +682 | 2.86×10¹⁶ |
| 900 | 3×10¹⁸ | −0.385 | +570 | +593 | +631 | +570 | +587 | 8.58×10¹⁶ |
| 900 | 10¹⁹ | −0.291 | +466 | +490 | +529 | +466 | +483 | 2.86×10¹⁷ |
| 900 | 3×10¹⁹ | −0.204 | +370 | +398 | +437 | +371 | +388 | 8.55×10¹⁷ |
| 900 | 10²⁰ | −0.104 | +265 | +301 | +342 | +265 | +282 | 2.82×10¹⁸ |
| 900 | 3×10²⁰ | +0.002 | +165 | +235 | +280 | +166 | +180 | 8.15×10¹⁸ |
| 900 | 10²¹ | +0.189 | +45 | +245 | +256 | +50 | +42 | 2.18×10¹⁹ |

With four different tenths of the k-points left out of the fit, the mean S at 300 K and 10¹⁹ holes per cm³ is +410.5, +410.4, +410.3 and +410.3.

With electrons, BoltzTraP2's sums give the following, with S in μV/K:

| T (K) | Net doping per cm³ | Fermi level into the band (eV) | S xx | S yy | S zz | Mean S | Mean S in the second model | σ/τ (S/(m s)) |
| --- | --- | --- | --- | --- | --- | --- | --- | --- |
| 300 | 10¹⁷ | −0.159 | −750 | −735 | −698 | −746 | −699 | 3.26×10¹⁵ |
| 300 | 3×10¹⁷ | −0.131 | −655 | −640 | −603 | −651 | −604 | 9.79×10¹⁵ |
| 300 | 10¹⁸ | −0.100 | −551 | −537 | −499 | −547 | −501 | 3.26×10¹⁶ |
| 300 | 3×10¹⁸ | −0.071 | −457 | −442 | −405 | −453 | −407 | 9.78×10¹⁶ |
| 300 | 10¹⁹ | −0.039 | −354 | −339 | −302 | −350 | −306 | 3.26×10¹⁷ |
| 300 | 3×10¹⁹ | −0.006 | −262 | −246 | −210 | −258 | −218 | 9.75×10¹⁷ |
| 300 | 10²⁰ | +0.037 | −166 | −146 | −116 | −162 | −133 | 3.21×10¹⁸ |
| 300 | 3×10²⁰ | +0.100 | −88 | −55 | −50 | −83 | −65 | 9.17×10¹⁸ |
| 300 | 10²¹ | +0.249 | −21 | +47 | +16 | −18 | −35 | 2.28×10¹⁹ |
| 600 | 10¹⁷ | −0.372 | −821 | −782 | −765 | −815 | −789 | 3.02×10¹⁵ |
| 600 | 3×10¹⁷ | −0.316 | −726 | −688 | −671 | −721 | −694 | 9.05×10¹⁵ |
| 600 | 10¹⁸ | −0.253 | −623 | −584 | −567 | −617 | −591 | 3.02×10¹⁶ |
| 600 | 3×10¹⁸ | −0.196 | −528 | −489 | −472 | −522 | −496 | 9.05×10¹⁶ |
| 600 | 10¹⁹ | −0.133 | −424 | −385 | −369 | −419 | −393 | 3.01×10¹⁷ |
| 600 | 3×10¹⁹ | −0.073 | −330 | −290 | −275 | −324 | −300 | 9.00×10¹⁷ |
| 600 | 10²⁰ | −0.002 | −228 | −184 | −174 | −222 | −202 | 2.95×10¹⁸ |
| 600 | 3×10²⁰ | +0.083 | −137 | −82 | −85 | −131 | −121 | 8.39×10¹⁸ |
| 600 | 10²¹ | +0.253 | −40 | +42 | −38 | −37 | −52 | 2.17×10¹⁹ |
| 900 | 10¹⁷ | −0.602 | −852 | −803 | −807 | −847 | −834 | 2.75×10¹⁵ |
| 900 | 3×10¹⁷ | −0.517 | −758 | −708 | −713 | −752 | −740 | 8.25×10¹⁵ |
| 900 | 10¹⁸ | −0.424 | −654 | −605 | −609 | −649 | −636 | 2.75×10¹⁶ |
| 900 | 3×10¹⁸ | −0.338 | −559 | −510 | −514 | −554 | −541 | 8.25×10¹⁶ |
| 900 | 10¹⁹ | −0.244 | −456 | −406 | −411 | −450 | −438 | 2.74×10¹⁷ |
| 900 | 3×10¹⁹ | −0.156 | −361 | −311 | −316 | −355 | −344 | 8.19×10¹⁷ |
| 900 | 10²⁰ | −0.054 | −257 | −204 | −215 | −252 | −243 | 2.69×10¹⁸ |
| 900 | 3×10²⁰ | +0.056 | −162 | −103 | −128 | −157 | −155 | 7.65×10¹⁸ |
| 900 | 10²¹ | +0.252 | −55 | +6 | −96 | −53 | −61 | 2.03×10¹⁹ |

With four different tenths of the k-points left out of the fit, the mean S at 300 K and 10¹⁹ electrons per cm³ is −350.1, −350.1, −350.1 and −350.1.

### Limits

The error bar on a Seebeck coefficient from the bands alone is its largest change when a tenth of the k-points is left out of the fit. That covers the sampling alone, and not the functional or the model. Along [0 1 0] and [−1 0 2] the holes' mass is over 3, so their motion that way would be by hopping, and band transport's values along it aren't to be believed. Along (0.00, −0.13, 0.99) the electrons' mass is over 3, so their motion that way would be by hopping, and band transport's values along it aren't to be believed. Spin–orbit coupling is left out of S21, though heavy elements make up much of a band edge in the run that relaxed the cell, so that side's mass is uncertain. No power factor is given. It would need the static permittivity and the elastic constants of this cell from DFT. The bands are taken as rigid, and as they are at 0 K. Whether the crystal can be doped so far, or survives these temperatures, isn't decided here.
